# Simulated properties of K2NaCa6Ta6Tl2CuO24, polymorph S98 (part 3 of 3)

The nominal charges in K2NaCa6Ta6Tl2CuO24 are K +1, Na +1, Ca +2, Ta +5, Tl +1, Cu +1 and O -2. A structure search gave the polymorphs and their orderings their names. “The learned potential” is the interatomic potential of that search. PET-MAD and PET-OMat are open learned potentials, and are named wherever they're used. These logs supplement a report on the compound, whose other calculations supply the inputs that aren't derived here.

S98, an ordered state, as relaxed in r²SCAN+rVV10 with no U, in fractional coordinates:
P1; a 6.717, b 9.801, c 9.849, α 119.5, β 90.5, γ 90.0
K 0.159 0.335 0.663
K 0.929 0.019 0.016
Na 0.176 0.313 0.979
Ca 0.662 0.338 0.661
Ca 0.427 0.000 0.997
Ca 0.915 0.656 0.989
Ca 0.166 0.674 0.679
Ca 0.914 0.020 0.669
Ca 0.168 0.014 0.326
Ta 0.408 0.018 0.686
Ta 0.672 0.669 0.693
Ta 0.678 0.018 0.340
Ta 0.436 0.304 0.326
Ta 0.409 0.671 0.984
Ta 0.674 0.311 0.971
Tl 0.293 0.651 0.315
Tl 0.767 0.643 0.341
Cu 0.027 0.390 0.289
O 0.439 0.553 0.753
O 0.448 0.247 0.791
O 0.449 0.196 0.453
O 0.210 0.560 0.022
O 0.871 0.288 0.822
O 0.879 0.551 0.726
O 0.206 0.980 0.537
O 0.218 0.451 0.444
O 0.878 0.157 0.471
O 0.873 0.777 0.647
O 0.879 0.871 0.224
O 0.878 0.341 0.116
O 0.616 0.482 0.483
O 0.618 0.975 0.518
O 0.623 0.531 0.005
O 0.476 0.344 0.147
O 0.455 0.852 0.199
O 0.458 0.803 0.665
O 0.206 0.042 0.833
O 0.646 0.789 0.923
O 0.646 0.080 0.865
O 0.205 0.792 0.950
O 0.641 0.125 0.215
O 0.228 0.157 0.206
K has 8 or 9 O at 2.59–3.13 Å; Na has 6 O at 2.26–2.52 Å; Ca has 6 or 7 O at 2.25–2.76 Å; Ta has 6 O at 1.87–2.22 Å; Tl has 5 or 7 O at 2.63–3.24 Å (uncounted ones from 3.19); Cu has 2 O at 1.82–1.84 Å.
By those neighbours, no two K share an anion; no two Na share an anion; the Ca polyhedra share corners and edges with one another and form a three-dimensional network; the Ta polyhedra share corners and edges with one another and form sheets; the Tl polyhedra share corners with one another and form isolated groups; no two Cu share an anion. All the bonds between cations and anions together form a three-dimensional network.

A calculation below may use another cell or other axes, or relax the structure again.

## Dopants and hydrogen in polymorph S98 of K₂NaCa₆Ta₆Tl₂CuO₂₄

### The set-up

A dopant is useful if it takes a site as an ion of another charge, and leaves its spare electron or hole in a band. For each of the crystal's ions, the ion of one charge more or less that is nearest to it in tabulated radius, from a list of common dopants, was tried where one was near enough. Hydrogen, which gets into most crystals, was put between the sites.

The supercell of 84 atoms, the settings of VASP's r²SCAN+rVV10, the formation energy and the crystal's chemical potentials are those of the native point defects. There the perfect cell's energy was −1441.6957 eV, and HSE06's band edges gave E_v = 2.291 eV and a gap of 2.23 eV.

### The dopants' chemical potentials

Each dopant is as rich as it can be without forming its pure element, or one of a few of its binaries with the crystal's elements. Unlike the crystal's own competing phases, these keep their calculated energies. Its other compounds weren't calculated, and any that form first would raise its formation energy, so these values favour dissolving it. The transition levels don't depend on that. A substitute was tried ionised and neutral, and with one more carrier if the neutral one kept its first, since two carriers together can be cheaper than one.

VASP's last line for each pure dopant is this, with the cell that it's for.

```
Ba2     1 F= -.52395586E+02 E0= -.52390781E+02  d E =-.961062E-02
Zn2     1 F= -.17124987E+02 E0= -.17124525E+02  d E =-.922904E-03
La2     1 F= -.59036755E+02 E0= -.59027918E+02  d E =-.176738E-01
Ti3     1 F= -.38146896E+02 E0= -.38141711E+02  d E =-.103708E-01
W1      1 F= -.51384780E+02 E0= -.51384400E+02  d E =-.758999E-03
N8      1 F= -.71353963E+02 E0= -.71353963E+02  d E =-.110970E-37
H2      1 F= -.68199768E+01 E0= -.68199768E+01  d E =-.303716E-40
```

So for each atom they have −26.1954 eV for Ba, −8.5623 eV for Zn, −29.5140 eV for La, −12.7139 eV for Ti, −51.3844 eV for W, −8.9192 eV for N and −3.4100 eV for H.

For the binaries it printed these.

```
Ba1O1       1 F= -.37453934E+02 E0= -.37453934E+02  d E =-.368773E-23
Ba1O2       1 F= -.43996353E+02 E0= -.43996353E+02  d E =-.611384E-14
Zn2O2       1 F= -.35275505E+02 E0= -.35275505E+02  d E =-.483123E-12
La2O3       1 F= -.95201155E+02 E0= -.95201155E+02  d E =-.177122E-37
Ti2O4       1 F= -.68487435E+02 E0= -.68487435E+02  d E =-.803942E-52
Ti6O10      1 F= -.18584484E+03 E0= -.18582203E+03  d E =-.456077E-01  mag=     3.4111
Ti4O6       1 F= -.11733633E+03 E0= -.11733001E+03  d E =-.126399E-01
W4O12       1 F= -.31034371E+03 E0= -.31034371E+03  d E =-.831837E-52
W4O8        1 F= -.27681907E+03 E0= -.27681461E+03  d E =-.892640E-02
K2N6        1 F= -.66963519E+02 E0= -.66963519E+02  d E =-.483093E-30
Na1N3       1 F= -.30842919E+02 E0= -.30842919E+02  d E =-.288805E-21
Ca6N4       1 F= -.86054208E+02 E0= -.86054208E+02  d E =-.255056E-11
Ca2N1       1 F= -.25212242E+02 E0= -.25210779E+02  d E =-.292752E-02
Ca1N2       1 F= -.26716519E+02 E0= -.26713728E+02  d E =-.558167E-02
Ta6N10      1 F= -.40085575E+03 E0= -.40085575E+03  d E =-.594020E-52
Ta3N3       1 F= -.18055027E+03 E0= -.18054876E+03  d E =-.303024E-02
Ta6N3       1 F= -.32692975E+03 E0= -.32692020E+03  d E =-.191020E-01
K1H1        1 F= -.97213915E+01 E0= -.97213915E+01  d E =-.415489E-13
Na1H1       1 F= -.73089194E+01 E0= -.73089194E+01  d E =-.969110E-75
Ca4H8       1 F= -.62544358E+02 E0= -.62544358E+02  d E =-.465148E-18
Ta2H1       1 F= -.10081411E+03 E0= -.10081091E+03  d E =-.640012E-02
H8O4        1 F= -.62948290E+02 E0= -.62948290E+02  d E =-.252771E-42
```

A binary D_m X_n with a formation energy ΔH from the pure elements allows at most Δμ(D) = (ΔH − n Δμ(X))/m.

| Binary | ΔH (eV for its formula) | Most Δμ of the dopant, Ta-rich (eV) | Most Δμ of the dopant, Ta-poor (eV) |
|---|---|---|---|
| BaO | −5.58 | −3.95 | −3.96 |
| BaO₂ | −6.45 | −3.19 | −3.20 |
| ZnO | −3.40 | −1.77 | −1.77 |
| La₂O₃ | −19.15 | −7.13 | −7.13 |
| TiO₂ | −10.18 | −6.92 | −6.93 |
| Ti₃O₅ | −26.39 | −6.08 | −6.09 |
| Ti₂O₃ | −16.21 | −5.66 | −5.67 |
| WO₃ | −9.17 | −4.29 | −4.30 |
| WO₂ | −6.47 | −3.21 | −3.22 |
| KN₃ | −1.01 | 0.41 | 0.38 |
| NaN₃ | −0.81 | 0.46 | 0.42 |
| Ca₃N₂ | −4.94 | 5.33 | 5.26 |
| Ca₂N | −2.79 | 7.61 | 7.51 |
| CaN₂ | −2.13 | 1.54 | 1.51 |
| Ta₃N₅ | −10.59 | 2.43 | 2.50 |
| TaN | −2.85 | 4.73 | 4.84 |
| Ta₂N | −3.22 | 11.94 | 12.16 |
| KH | −0.60 | 1.65 | 1.55 |
| NaH | −0.62 | 1.56 | 1.46 |
| CaH₂ | −2.07 | 1.57 | 1.54 |
| Ta₂H | −0.57 | 14.60 | 14.82 |
| H₂O | −3.24 | −0.81 | −0.81 |

The lowest limit counts, and the pure element's is 0.

| Dopant | Δμ, Ta-rich (eV) | Δμ, Ta-poor (eV) |
|---|---|---|
| Ba | −3.95, by BaO | −3.96, by BaO |
| Zn | −1.77, by ZnO | −1.77, by ZnO |
| La | −7.13, by La₂O₃ | −7.13, by La₂O₃ |
| Ti | −6.92, by TiO₂ | −6.93, by TiO₂ |
| W | −4.29, by WO₃ | −4.30, by WO₃ |
| N | 0.00, by N | 0.00, by N |
| H | −0.81, by H₂O | −0.81, by H₂O |

### Choosing each dopant's site

Each was first relaxed on every distinct site, neutral, in the potential PET-MAD, which returned these energies in eV. A star marks a relaxation that hadn't ended. An element's distinct sites are numbered, and so are the voids between the atoms, the widest first.

| Dopant | Sites |
|---|---|
| Ba-on-K substitute | K1 −690.893; K2 −691.009 |
| Zn-on-Cu substitute | Cu1 −686.241 |
| La-on-Ca substitute | Ca1 −691.936; Ca2 −691.941; Ca3 −692.115; Ca4 −692.189; Ca5 −692.206; Ca6 −692.159 |
| Ti-on-Ta substitute | Ta1 −684.334; Ta2 −684.431; Ta3 −684.286; Ta4 −684.298; Ta5 −684.418; Ta6 −684.391 |
| W-on-Ta substitute | Ta1 −687.124; Ta2 −687.108; Ta3 −687.165; Ta4 −687.048; Ta5 −687.107; Ta6 −687.055 |
| N-on-O substitute | O1 −687.124; O2 −687.093; O3 −687.127; O4 −687.159; O5 −686.809; O6 −686.811; O7 −687.103; O8 −687.516; O9 −686.730; O10 −687.232; O11 −687.050; O12 −687.725; O13 −687.501; O14 −687.314; O15 −687.424; O16 −687.474; O17 −687.446; O18 −687.408; O19 −686.777; O20 −687.168; O21 −687.152; O22 −686.936; O23 −687.061; O24 −686.947 |
| H interstitial | void 1 −690.612; void 2 −690.612; void 3 −690.609; void 4 −690.596; void 5 −690.807; void 6 −690.805; void 7 −690.610; void 8 −690.585 |

Together these 53 relaxations took 2 min of wall time on 60 CPU cores.

### The dopants, one by one

Each cell's orbitals, correction and error bar are found as for the native defects.

#### The Ba-on-K substitute, on site K2

##### Charge +1

VASP printed this energy after each step of the relaxation, in eV, and then these last iterations.

```
   1 F= -.14680074E+04 E0= -.14680074E+04  d E =-.146293E-11
   1 F= -.14675205E+04 E0= -.14675205E+04  d E =-.146752E+04
   2 F= -.14683748E+04 E0= -.14683748E+04  d E =-.146837E+04
   3 F= -.14683647E+04 E0= -.14683647E+04  d E =-.146836E+04
   4 F= -.14684253E+04 E0= -.14684253E+04  d E =-.146843E+04
   5 F= -.14684244E+04 E0= -.14684244E+04  d E =-.146842E+04
   6 F= -.14684321E+04 E0= -.14684321E+04  d E =-.146843E+04
   7 F= -.14684321E+04 E0= -.14684321E+04  d E =-.146843E+04
   8 F= -.14684331E+04 E0= -.14684331E+04  d E =-.146843E+04
   1 F= -.14684326E+04 E0= -.14684326E+04  d E =-.122479E-14
   1 F= -.14684333E+04 E0= -.14684333E+04  d E =-.755166E-16

       N       E                     dE             d eps       ncg     rms          rms(c)
...
DAV:   2    -0.146844367747E+04    0.17743E-01   -0.12845E-01   888   0.161E+00    0.634E-01
DAV:   3    -0.146843568585E+04    0.79916E-02   -0.52092E-02   976   0.133E+00    0.413E-01
DAV:   4    -0.146843377122E+04    0.19146E-02   -0.37959E-02  1048   0.111E+00    0.235E-01
DAV:   5    -0.146843352220E+04    0.24902E-03   -0.72048E-03   976   0.320E-01    0.167E-01
DAV:   6    -0.146843337150E+04    0.15069E-03   -0.51975E-03   816   0.225E-01    0.864E-02
DAV:   7    -0.146843330931E+04    0.62191E-04   -0.74191E-04   504   0.163E-01
   1 F= -.14684333E+04 E0= -.14684333E+04  d E =-.755166E-16

  free  energy   TOTEN  =     -1468.43330931 eV
  energy  without entropy=    -1468.43330931  energy(sigma->0) =    -1468.43330931
```

At this charge every ion could keep its nominal one. It started from the perfect crystal's positions, slightly shaken. In 11 steps F fell by 0.43 eV, E0 ended at −1468.4333 eV, and the largest force ended at 0.020 eV/Å. Its electrons are even in number, and this run had no unpaired spins. The relaxation and the second sampling of k took 17 min of wall time on 16 CPU cores.

Its atoms are O 1 to 48, Na 49 to 50, K 51 to 53, Ca 54 to 65, Cu 66 to 67, Ba 68, Ta 69 to 80 and Tl 81 to 84. These are the relaxed atoms nearest to the defect, and any others that moved far.

| Atom | From the defect (Å) | Offset x, y, z (Å) | Moved (Å) |
|---|---|---|---|
| Ba68 (the defect's) | 0.00 | 0.00 0.00 0.00 | 0.02 |
| O47 | 2.61 | −1.96 0.08 1.72 | 0.02 |
| O24 | 2.62 | 2.01 0.41 1.63 | 0.05 |
| O21 | 2.65 | −1.91 1.35 −1.26 | 0.02 |
| O43 | 2.68 | 1.87 1.15 −1.54 | 0.02 |
| O22 | 2.70 | 1.85 −1.89 −0.56 | 0.03 |
| O44 | 2.72 | −1.91 −1.78 −0.76 | 0.02 |
| O36 | 2.81 | −0.36 2.65 0.86 | 0.04 |
| O11 | 2.94 | −0.36 −2.35 1.72 | 0.14 |
| O34 | 3.12 | −0.36 −0.53 −3.05 | 0.10 |
| Cu66 | 3.39 | 0.61 2.34 2.37 | 0.04 |
| Ca55 | 3.42 | 3.42 −0.07 −0.15 | 0.07 |
| Ca61 | 3.45 | −3.45 −0.08 −0.15 | 0.07 |
| Ca59 | 3.52 | 1.59 −1.58 2.71 | 0.05 |

VASP's levels round the last filled one were these, in eV.

```
 k-point     1 :       0.2300   -0.2300    0.2500
  band No.  band energies     occupation
    324       2.3649      2.00000
    325       2.4456      2.00000
    326       2.5916      2.00000
    327       2.6412      2.00000
    328       2.8148      2.00000
    329       2.9966      2.00000
    330       4.7729      0.00000
    331       5.8904      0.00000
    332       6.0774      0.00000
    333       6.1157      0.00000
    334       6.1349      0.00000
    335       6.1975      0.00000
```

The mean potential at the atoms differs from the perfect cell's so that −0.165 eV is added to each, and the perfect cell's highest filled level, 2.835 eV, is taken away. The shares are from VASP's projections on the atoms.

| Band | Level (eV) | Filling | Atoms spanned | Largest shares |
|---|---|---|---|---|
| 329 | 0.00 | 1.00 | 3.1 | Cu67 55%, Cu66 13%, O48 8% |
| 330 | 1.77 | 0.00 | 11.4 | Tl83 14%, Tl84 13%, Tl81 13% |

VASP's potentials at the atoms were these, in eV.

```
       1 -74.9075       2 -74.9426       3 -74.8817       4 -74.9629       5 -74.6409
       6 -74.6944       7 -75.0044       8 -75.1103       9 -74.6314      10 -75.0384
      11 -74.9549      12 -75.3158      13 -75.2393      14 -75.0924      15 -75.2041
      16 -75.0955      17 -75.1443      18 -75.1721      19 -74.5607      20 -74.9344
      21 -75.0743      22 -74.8133      23 -74.9231      24 -74.5711      25 -74.9157
      26 -74.8772      27 -74.9246      28 -75.0089      29 -74.6014      30 -74.7164
      31 -75.0087      32 -75.1022      33 -74.6472      34 -75.0552      35 -74.9123
      36 -75.3783      37 -75.2198      38 -75.0515      39 -75.2730      40 -75.1252
      41 -75.1595      42 -75.2119      43 -74.6283      44 -74.9843      45 -74.9800
      46 -74.7078      47 -74.9863      48 -74.5484      49 -49.0918      50 -49.0847
      51 -12.1983      52 -12.0257      53 -12.1920      54 -47.8881      55 -47.9853
      56 -48.0046      57 -48.2620      58 -48.2367      59 -48.1316      60 -47.8835
      61 -47.9687      62 -48.1916      63 -48.2157      64 -48.1192      65 -48.1398
      66 -72.2304      67 -72.1510      68 -39.5478      69 -45.7565      70 -45.8078
      71 -45.7047      72 -45.9311      73 -45.8096      74 -45.8798      75 -45.7646
      76 -45.8382      77 -45.7684      78 -45.9113      79 -45.7695      80 -45.7849
      81 -91.4960      82 -91.4486      83 -91.5077      84 -91.5294
```

The point-charge model gives +0.098 eV for the images. Beyond 4.95 Å the 45 far atoms' potentials differ from the model's by −0.148 V, with a scatter of 0.032 V. So E_corr = 0.098 − (+1)(−0.148) = +0.246 eV.

E_defect − E_perfect = −1468.4333 − (−1441.6957) = −26.738 eV.

With the second sampling of k the same atoms gave this.

```
   1 F= -.14683938E+04 E0= -.14683938E+04  d E =-.167179E-41
```

There the difference is −1468.3938 − (−1441.6728) = −26.721 eV. The error bar is √(0.017² + 0.032² + 0.000²), which is rounded to 0.04 eV.

Against the pure elements, with E_F = 0, E_f = −26.738 + (0.246) + (−5.710) − (−26.195) + (+1)(2.291) = −3.71 ± 0.04 eV. It becomes −3.71 + (−2.26) − (−3.95) = −2.02 eV when Ta-rich and −3.71 + (−2.16) − (−3.96) = −1.91 eV when Ta-poor.

##### Charge 0

VASP printed this energy after each step of the relaxation, in eV, and then these last iterations.

```
   1 F= -.14623258E+04 E0= -.14623258E+04  d E =-.116342E-15  mag=     0.9998
   1 F= -.14624339E+04 E0= -.14624339E+04  d E =-.146243E+04  mag=     0.9998
   2 F= -.14635886E+04 E0= -.14635886E+04  d E =-.146359E+04  mag=     0.9999
   3 F= -.14634556E+04 E0= -.14634556E+04  d E =-.146346E+04  mag=     1.0002
   4 F= -.14637456E+04 E0= -.14637456E+04  d E =-.146375E+04  mag=     1.0000
   5 F= -.14637240E+04 E0= -.14637240E+04  d E =-.146372E+04  mag=     1.0000
   6 F= -.14637622E+04 E0= -.14637622E+04  d E =-.146376E+04  mag=     0.9999
   7 F= -.14637604E+04 E0= -.14637604E+04  d E =-.146376E+04  mag=     1.0000
   8 F= -.14637658E+04 E0= -.14637658E+04  d E =-.146377E+04  mag=     1.0000
   9 F= -.14637652E+04 E0= -.14637652E+04  d E =-.146377E+04  mag=     1.0000
  10 F= -.14637664E+04 E0= -.14637664E+04  d E =-.146377E+04  mag=     1.0000
   1 F= -.14637661E+04 E0= -.14637661E+04  d E =-.964446E-16  mag=     1.0000

       N       E                     dE             d eps       ncg     rms          rms(c)
...
DAV:   2    -0.146377965321E+04    0.22665E-01   -0.13464E-01  1648   0.109E+00    0.626E-01
DAV:   3    -0.146376619993E+04    0.13453E-01   -0.47035E-02  1896   0.817E-01    0.265E-01
DAV:   4    -0.146376693588E+04   -0.73596E-03   -0.27143E-02  1936   0.666E-01    0.247E-01
DAV:   5    -0.146376643752E+04    0.49836E-03   -0.60061E-03  1936   0.394E-01    0.162E-01
DAV:   6    -0.146376618886E+04    0.24866E-03   -0.36468E-03  1592   0.168E-01    0.706E-02
DAV:   7    -0.146376614082E+04    0.48038E-04   -0.39058E-04   912   0.703E-02
   1 F= -.14637661E+04 E0= -.14637661E+04  d E =-.964446E-16  mag=     1.0000

  free  energy   TOTEN  =     -1463.76614082 eV
  energy  without entropy=    -1463.76614082  energy(sigma->0) =    -1463.76614082
```

It started from PET-MAD's structure, with the bonds round one or two ions bent to hold the extra charge, slightly shaken. In 12 steps F fell by 1.44 eV, E0 ended at −1463.7661 eV, and the largest force ended at 0.038 eV/Å. The cell's moment is 1.00 μB. The relaxation and the second sampling of k took 33 min of wall time on 16 CPU cores.

Its atoms are O 1 to 48, Na 49 to 50, K 51 to 53, Ca 54 to 65, Cu 66 to 67, Ba 68, Ta 69 to 80 and Tl 81 to 84. These are the relaxed atoms nearest to the defect, and any others that moved far or hold much spin, with the moments that VASP found in their spheres.

| Atom | From the defect (Å) | Offset x, y, z (Å) | Moved (Å) | Moment (μB) |
|---|---|---|---|---|
| Ba68 (the defect's) | 0.00 | 0.00 0.00 0.00 | 0.02 | 0.00 |
| O47 | 2.61 | −1.96 0.09 1.71 | 0.01 | 0.00 |
| O24 | 2.61 | 2.01 0.37 1.62 | 0.09 | 0.00 |
| O21 | 2.66 | −1.91 1.34 −1.28 | 0.01 | 0.00 |
| O43 | 2.68 | 1.87 1.15 −1.54 | 0.03 | 0.00 |
| O22 | 2.70 | 1.85 −1.89 −0.57 | 0.03 | 0.00 |
| O44 | 2.73 | −1.91 −1.79 −0.77 | 0.01 | 0.00 |
| O36 | 2.81 | −0.38 2.65 0.86 | 0.05 | 0.01 |
| O11 | 2.90 | −0.37 −2.32 1.70 | 0.18 | 0.00 |
| O34 | 3.08 | −0.36 −0.54 −3.01 | 0.14 | 0.00 |
| Ca55 | 3.42 | 3.42 −0.08 −0.16 | 0.08 | 0.00 |
| Cu66 | 3.42 | 0.57 2.38 2.40 | 0.09 | 0.05 |
| Ca61 | 3.45 | −3.44 −0.08 −0.15 | 0.06 | 0.00 |
| Ca59 | 3.51 | 1.59 −1.59 2.70 | 0.06 | 0.00 |

VASP's levels round the last filled one were these, in eV.

```
 spin component 1
 k-point     1 :       0.2300   -0.2300    0.2500
  band No.  band energies     occupation
    325       2.6191      1.00000
    326       2.6834      1.00000
    327       2.7674      1.00000
    328       2.8358      1.00000
    329       3.0436      1.00000
    330       4.5704      1.00000
    331       5.8368      0.00000
    332       6.0455      0.00000
    333       6.0905      0.00000
    334       6.1099      0.00000
    335       6.1613      0.00000
    336       6.1956      0.00000
 spin component 2
 k-point     1 :       0.2300   -0.2300    0.2500
  band No.  band energies     occupation
    324       2.5371      1.00000
    325       2.6323      1.00000
    326       2.7141      1.00000
    327       2.7994      1.00000
    328       2.9541      1.00000
    329       3.1571      1.00000
    330       5.0709      0.00000
    331       5.9308      0.00000
    332       6.0505      0.00000
    333       6.1071      0.00000
    334       6.1279      0.00000
    335       6.1959      0.00000
```

The mean potential at the atoms differs from the perfect cell's so that −0.156 eV is added to each, and the perfect cell's highest filled level, 2.835 eV, is taken away. The shares are from VASP's projections on the atoms.

| Spin | Band | Level (eV) | Filling | Atoms spanned | Largest shares |
|---|---|---|---|---|---|
| up | 330 | 1.58 | 1.00 | 11.2 | Tl83 14%, Tl84 13%, Tl81 13% |
| up | 331 | 2.85 | 0.00 | 22 | Ta72 8%, Ta73 7%, Ta78 6% |
| down | 329 | 0.17 | 1.00 | 2.5 | Cu67 61%, Cu66 10%, O48 7% |
| down | 330 | 2.08 | 0.00 | 11.4 | Tl83 14%, Tl81 13%, Tl84 13% |

The orbital that holds the electron, or part of it, spans 11.2 atoms and lies near the conduction band's edge, so the electron has gone to the band. From this start the defect doesn't localise that carrier, so this isn't counted as a charge state of its own. The carrier is taken as free, which leaves out any weaker binding.

##### Its transition levels

Only charge +1 counts as a state of its own, so no level is found.

#### The Zn-on-Cu substitute, on site Cu1

##### Charge +1

VASP printed this energy after each step of the relaxation, in eV, and then these last iterations.

```
   1 F= -.14438557E+04 E0= -.14438557E+04  d E =-.552807E-58
   1 F= -.14440636E+04 E0= -.14440636E+04  d E =-.144406E+04
   2 F= -.14444580E+04 E0= -.14444580E+04  d E =-.144446E+04
   3 F= -.14445335E+04 E0= -.14445335E+04  d E =-.144453E+04
   4 F= -.14446191E+04 E0= -.14446191E+04  d E =-.144462E+04
   5 F= -.14446636E+04 E0= -.14446636E+04  d E =-.144466E+04
   6 F= -.14447375E+04 E0= -.14447375E+04  d E =-.144474E+04
   7 F= -.14447736E+04 E0= -.14447736E+04  d E =-.144477E+04
   8 F= -.14448372E+04 E0= -.14448372E+04  d E =-.144484E+04
   9 F= -.14448818E+04 E0= -.14448818E+04  d E =-.144488E+04
  10 F= -.14447240E+04 E0= -.14447240E+04  d E =-.144472E+04
  11 F= -.14449057E+04 E0= -.14449057E+04  d E =-.144491E+04
  12 F= -.14449158E+04 E0= -.14449158E+04  d E =-.144492E+04
  13 F= -.14449211E+04 E0= -.14449211E+04  d E =-.144492E+04
  14 F= -.14449224E+04 E0= -.14449224E+04  d E =-.144492E+04
  15 F= -.14449237E+04 E0= -.14449237E+04  d E =-.144492E+04
  16 F= -.14449239E+04 E0= -.14449239E+04  d E =-.144492E+04
  17 F= -.14449242E+04 E0= -.14449242E+04  d E =-.144492E+04
  18 F= -.14449240E+04 E0= -.14449240E+04  d E =-.144492E+04
   1 F= -.14449241E+04 E0= -.14449241E+04  d E =-.232694E-39

       N       E                     dE             d eps       ncg     rms          rms(c)
...
DAV:   2    -0.144493825718E+04    0.50829E-01   -0.27440E-01   864   0.220E+00    0.112E+00
DAV:   3    -0.144492570242E+04    0.12555E-01   -0.11337E-01   880   0.173E+00    0.698E-01
DAV:   4    -0.144492574927E+04   -0.46852E-04   -0.78487E-02  1024   0.170E+00    0.434E-01
DAV:   5    -0.144492446030E+04    0.12890E-02   -0.14999E-02   944   0.608E-01    0.256E-01
DAV:   6    -0.144492425324E+04    0.20705E-03   -0.11512E-02   824   0.279E-01    0.135E-01
DAV:   7    -0.144492412270E+04    0.13054E-03   -0.15092E-03   728   0.139E-01
   1 F= -.14449241E+04 E0= -.14449241E+04  d E =-.232694E-39

  free  energy   TOTEN  =     -1444.92412270 eV
  energy  without entropy=    -1444.92412270  energy(sigma->0) =    -1444.92412270
```

At this charge every ion could keep its nominal one. It started from the perfect crystal's positions, slightly shaken. In 20 steps F fell by 1.07 eV, E0 ended at −1444.9241 eV, and the largest force ended at 0.026 eV/Å. Its electrons are even in number, and this run had no unpaired spins. The relaxation and the second sampling of k took 25 min of wall time on 16 CPU cores.

Its atoms are O 1 to 48, Na 49 to 50, K 51 to 54, Ca 55 to 66, Cu 67, Zn 68, Ta 69 to 80 and Tl 81 to 84. These are the relaxed atoms nearest to the defect, and any others that moved far.

| Atom | From the defect (Å) | Offset x, y, z (Å) | Moved (Å) |
|---|---|---|---|
| Zn68 (the defect's) | 0.00 | 0.00 0.00 0.00 | 1.09 |
| O12 | 2.03 | −0.52 1.21 −1.54 | 0.20 |
| O32 | 2.03 | 1.57 0.83 0.98 | 0.23 |
| O9 | 2.07 | −0.48 −1.74 1.02 | 0.56 |
| O48 | 2.17 | 1.73 −0.91 −0.94 | 0.11 |
| O23 | 2.59 | −2.11 −1.18 −0.93 | 0.11 |
| O13 | 2.77 | −2.21 0.94 1.37 | 0.10 |
| K52 | 3.08 | −0.14 −1.42 −2.73 | 0.18 |
| Ta78 | 3.15 | 3.15 −0.01 0.11 | 0.09 |
| Ca66 | 3.29 | 1.46 −2.94 0.07 | 0.06 |
| Ta71 | 3.43 | −1.87 −2.87 0.15 | 0.09 |
| Tl82 | 3.51 | −1.24 3.28 0.19 | 0.08 |
| Ta72 | 3.53 | −3.53 −0.01 0.07 | 0.06 |
| Na49 | 3.54 | 1.48 1.67 −2.76 | 0.13 |
| O38 | 4.83 | −2.13 −3.95 1.80 | 0.30 |

VASP's levels round the last filled one were these, in eV.

```
 k-point     1 :       0.2300   -0.2300    0.2500
  band No.  band energies     occupation
    323       1.5516      2.00000
    324       1.6914      2.00000
    325       1.8009      2.00000
    326       2.1803      2.00000
    327       2.3700      2.00000
    328       2.6327      2.00000
    329       4.5328      0.00000
    330       5.7136      0.00000
    331       5.8467      0.00000
    332       5.9294      0.00000
    333       5.9593      0.00000
    334       5.9963      0.00000
```

The mean potential at the atoms differs from the perfect cell's so that +0.031 eV is added to each, and the perfect cell's highest filled level, 2.835 eV, is taken away. The shares are from VASP's projections on the atoms.

| Band | Level (eV) | Filling | Atoms spanned | Largest shares |
|---|---|---|---|---|
| 328 | −0.17 | 1.00 | 2.3 | Cu67 65%, O24 10%, Tl84 5% |
| 329 | 1.73 | 0.00 | 9.7 | Tl83 16%, Tl82 16%, Tl81 14% |

VASP's potentials at the atoms were these, in eV.

```
       1 -75.1685       2 -75.0585       3 -75.1054       4 -75.1782       5 -74.8172
       6 -74.8608       7 -75.1323       8 -75.3957       9 -74.9995      10 -75.2350
      11 -75.1028      12 -75.2139      13 -75.4081      14 -75.2451      15 -75.3239
      16 -75.3118      17 -75.3249      18 -75.3065      19 -74.9299      20 -75.0905
      21 -75.1719      22 -74.9241      23 -75.0749      24 -74.7987      25 -75.1091
      26 -75.0103      27 -75.0405      28 -75.1565      29 -74.8499      30 -74.9664
      31 -75.2240      32 -75.0766      33 -74.8458      34 -75.2407      35 -75.2357
      36 -75.5404      37 -75.4956      38 -75.3801      39 -75.4115      40 -75.2504
      41 -75.4961      42 -75.3660      43 -74.7270      44 -75.1516      45 -75.1632
      46 -74.8693      47 -75.0822      48 -74.7445      49 -49.1963      50 -49.2804
      51 -12.3722      52 -12.3011      53 -12.3946      54 -12.2600      55 -48.2066
      56 -48.0059      57 -48.3406      58 -48.4394      59 -48.2471      60 -48.3985
      61 -48.1445      62 -48.1717      63 -48.3164      64 -48.5395      65 -48.5587
      66 -48.2663      67 -72.4479      68 -40.3106      69 -46.0065      70 -46.0323
      71 -46.1320      72 -46.0462      73 -46.0439      74 -46.0175      75 -45.9211
      76 -46.0333      77 -45.9117      78 -46.1256      79 -45.9803      80 -46.0498
      81 -91.7410      82 -91.7600      83 -91.8197      84 -91.6384
```

The point-charge model gives +0.098 eV for the images. Beyond 4.95 Å the 46 far atoms' potentials differ from the model's by +0.065 V, with a scatter of 0.061 V. So E_corr = 0.098 − (+1)(0.065) = +0.034 eV.

E_defect − E_perfect = −1444.9241 − (−1441.6957) = −3.228 eV.

With the second sampling of k the same atoms gave this.

```
   1 F= -.14448804E+04 E0= -.14448804E+04  d E =-.418182E-29
```

There the difference is −1444.8804 − (−1441.6728) = −3.208 eV. The error bar is √(0.021² + 0.061² + 0.001²), which is rounded to 0.07 eV.

Against the pure elements, with E_F = 0, E_f = −3.228 + (0.034) + (−10.534) − (−8.562) + (+1)(2.291) = −2.88 ± 0.07 eV. It becomes −2.88 + (0.05) − (−1.77) = −1.05 eV when Ta-rich and −2.88 + (0.05) − (−1.77) = −1.05 eV when Ta-poor.

##### Charge 0

VASP printed this energy after each step of the relaxation, in eV, and then these last iterations.

```
   1 F= -.14398278E+04 E0= -.14398278E+04  d E =-.362138E-23  mag=     1.0002
   1 F= -.14399932E+04 E0= -.14399932E+04  d E =-.143999E+04  mag=     1.0000
   2 F= -.14403124E+04 E0= -.14403124E+04  d E =-.144031E+04  mag=     1.0000
   3 F= -.14403291E+04 E0= -.14403291E+04  d E =-.144033E+04  mag=     1.0000
   4 F= -.14403893E+04 E0= -.14403893E+04  d E =-.144039E+04  mag=     1.0000
   5 F= -.14404309E+04 E0= -.14404309E+04  d E =-.144043E+04  mag=     1.0000
   6 F= -.14404248E+04 E0= -.14404248E+04  d E =-.144042E+04  mag=     1.0000
   7 F= -.14404730E+04 E0= -.14404730E+04  d E =-.144047E+04  mag=     1.0000
   8 F= -.14404822E+04 E0= -.14404822E+04  d E =-.144048E+04  mag=     1.0000
   9 F= -.14404886E+04 E0= -.14404886E+04  d E =-.144049E+04  mag=     1.0000
  10 F= -.14404909E+04 E0= -.14404909E+04  d E =-.144049E+04  mag=     1.0000
  11 F= -.14404922E+04 E0= -.14404922E+04  d E =-.144049E+04  mag=     1.0000
  12 F= -.14404928E+04 E0= -.14404928E+04  d E =-.144049E+04  mag=     1.0000
  13 F= -.14404930E+04 E0= -.14404930E+04  d E =-.144049E+04  mag=     1.0000
   1 F= -.14404931E+04 E0= -.14404931E+04  d E =-.917420E-42  mag=     1.0000

       N       E                     dE             d eps       ncg     rms          rms(c)
...
DAV:   2    -0.144050263827E+04    0.18017E-01   -0.10392E-01  1672   0.103E+00    0.592E-01
DAV:   3    -0.144049304297E+04    0.95953E-02   -0.32650E-02  1824   0.704E-01    0.257E-01
DAV:   4    -0.144049362184E+04   -0.57887E-03   -0.18327E-02  1904   0.466E-01    0.207E-01
DAV:   5    -0.144049330152E+04    0.32032E-03   -0.38369E-03  1776   0.257E-01    0.140E-01
DAV:   6    -0.144049315209E+04    0.14943E-03   -0.30462E-03  1552   0.187E-01    0.704E-02
DAV:   7    -0.144049311404E+04    0.38051E-04   -0.29820E-04   816   0.978E-02
   1 F= -.14404931E+04 E0= -.14404931E+04  d E =-.917420E-42  mag=     1.0000

  free  energy   TOTEN  =     -1440.49311404 eV
  energy  without entropy=    -1440.49311404  energy(sigma->0) =    -1440.49311404
```

It started from PET-MAD's structure, with the bonds round one or two ions bent to hold the extra charge, slightly shaken. In 15 steps F fell by 0.67 eV, E0 ended at −1440.4931 eV, and the largest force ended at 0.021 eV/Å. The cell's moment is 1.00 μB. The relaxation and the second sampling of k took 37 min of wall time on 16 CPU cores.

Its atoms are O 1 to 48, Na 49 to 50, K 51 to 54, Ca 55 to 66, Cu 67, Zn 68, Ta 69 to 80 and Tl 81 to 84. These are the relaxed atoms nearest to the defect, and any others that moved far or hold much spin, with the moments that VASP found in their spheres.

| Atom | From the defect (Å) | Offset x, y, z (Å) | Moved (Å) | Moment (μB) |
|---|---|---|---|---|
| Zn68 (the defect's) | 0.00 | 0.00 0.00 0.00 | 1.10 | 0.00 |
| O12 | 2.02 | −0.51 1.18 −1.56 | 0.21 | 0.00 |
| O32 | 2.03 | 1.60 0.79 0.98 | 0.23 | 0.00 |
| O9 | 2.07 | −0.46 −1.74 1.01 | 0.56 | 0.00 |
| O48 | 2.20 | 1.75 −0.93 −0.95 | 0.13 | 0.00 |
| O23 | 2.57 | −2.08 −1.19 −0.94 | 0.11 | 0.00 |
| O13 | 2.71 | −2.17 0.89 1.36 | 0.11 | 0.01 |
| K52 | 3.09 | −0.12 −1.43 −2.74 | 0.19 | 0.00 |
| Ta78 | 3.17 | 3.17 −0.01 0.09 | 0.10 | 0.00 |
| Ca66 | 3.30 | 1.48 −2.95 0.06 | 0.06 | 0.00 |
| Ta71 | 3.41 | −1.86 −2.86 0.13 | 0.10 | 0.00 |
| Ta72 | 3.52 | −3.52 −0.02 0.05 | 0.08 | 0.00 |
| Tl82 | 3.53 | −1.17 3.32 0.15 | 0.14 | 0.08 |
| O6 | 3.55 | −0.50 0.41 3.49 | 0.04 | 0.00 |
| O38 | 4.82 | −2.10 −3.95 1.79 | 0.31 | 0.00 |

VASP's levels round the last filled one were these, in eV.

```
 spin component 1
 k-point     1 :       0.2300   -0.2300    0.2500
  band No.  band energies     occupation
    324       1.8542      1.00000
    325       1.9411      1.00000
    326       2.3527      1.00000
    327       2.4926      1.00000
    328       2.6682      1.00000
    329       4.3316      1.00000
    330       5.6629      0.00000
    331       5.8069      0.00000
    332       5.8941      0.00000
    333       5.9217      0.00000
    334       5.9651      0.00000
    335       6.0055      0.00000
 spin component 2
 k-point     1 :       0.2300   -0.2300    0.2500
  band No.  band energies     occupation
    323       1.5899      1.00000
    324       1.9188      1.00000
    325       1.9964      1.00000
    326       2.3678      1.00000
    327       2.5262      1.00000
    328       2.7992      1.00000
    329       4.8921      0.00000
    330       5.7483      0.00000
    331       5.8182      0.00000
    332       5.9010      0.00000
    333       5.9342      0.00000
    334       6.0030      0.00000
```

The mean potential at the atoms differs from the perfect cell's so that +0.044 eV is added to each, and the perfect cell's highest filled level, 2.835 eV, is taken away. The shares are from VASP's projections on the atoms.

| Spin | Band | Level (eV) | Filling | Atoms spanned | Largest shares |
|---|---|---|---|---|---|
| up | 329 | 1.54 | 1.00 | 9.4 | Tl82 17%, Tl83 17%, Tl81 14% |
| up | 330 | 2.87 | 0.00 | 21.4 | Ta78 8%, Ta76 7%, Ta71 7% |
| down | 328 | 0.01 | 1.00 | 2 | Cu67 71%, O24 8%, Tl84 5% |
| down | 329 | 2.10 | 0.00 | 10.2 | Tl83 16%, Tl82 15%, Tl81 14% |

The orbital that holds the electron, or part of it, spans 9.4 atoms and lies near the conduction band's edge, so the electron has gone to the band. From this start the defect doesn't localise that carrier, so this isn't counted as a charge state of its own. The carrier is taken as free, which leaves out any weaker binding.

##### Its transition levels

Only charge +1 counts as a state of its own, so no level is found.

#### The La-on-Ca substitute, on site Ca5

##### Charge +1

VASP printed this energy after each step of the relaxation, in eV, and then these last iterations.

```
   1 F= -.14694058E+04 E0= -.14694058E+04  d E =-.401386E-27
   1 F= -.14688783E+04 E0= -.14688783E+04  d E =-.146888E+04
   2 F= -.14698108E+04 E0= -.14698108E+04  d E =-.146981E+04
   3 F= -.14698052E+04 E0= -.14698052E+04  d E =-.146981E+04
   4 F= -.14698427E+04 E0= -.14698427E+04  d E =-.146984E+04
   5 F= -.14698383E+04 E0= -.14698383E+04  d E =-.146984E+04
   6 F= -.14698479E+04 E0= -.14698479E+04  d E =-.146985E+04
   7 F= -.14698468E+04 E0= -.14698468E+04  d E =-.146985E+04
   8 F= -.14698488E+04 E0= -.14698488E+04  d E =-.146985E+04
   9 F= -.14698474E+04 E0= -.14698474E+04  d E =-.146985E+04
  10 F= -.14698489E+04 E0= -.14698489E+04  d E =-.146985E+04
   1 F= -.14698487E+04 E0= -.14698487E+04  d E =-.525292E-18

       N       E                     dE             d eps       ncg     rms          rms(c)
...
DAV:   5    -0.146985018611E+04    0.36796E-03   -0.34652E-02  1040   0.803E-01    0.330E-01
DAV:   6    -0.146984902775E+04    0.11584E-02   -0.22934E-02   976   0.380E-01    0.145E-01
DAV:   7    -0.146984884154E+04    0.18622E-03   -0.33711E-03   920   0.227E-01    0.977E-02
DAV:   8    -0.146984865585E+04    0.18569E-03   -0.50140E-04   408   0.171E-01    0.655E-02
DAV:   9    -0.146984872028E+04   -0.64432E-04   -0.29541E-03   832   0.173E-01    0.526E-02
DAV:  10    -0.146984868450E+04    0.35778E-04   -0.29321E-04   384   0.738E-02
   1 F= -.14698487E+04 E0= -.14698487E+04  d E =-.525292E-18

  free  energy   TOTEN  =     -1469.84868450 eV
  energy  without entropy=    -1469.84868450  energy(sigma->0) =    -1469.84868450
```

At this charge every ion could keep its nominal one. It started from the perfect crystal's positions, slightly shaken. In 12 steps F fell by 0.44 eV, E0 ended at −1469.8487 eV, and the largest force ended at 0.037 eV/Å. Its electrons are even in number, and this run had no unpaired spins. The relaxation and the second sampling of k took 17 min of wall time on 16 CPU cores.

Its atoms are O 1 to 48, Na 49 to 50, K 51 to 54, Ca 55 to 65, Cu 66 to 67, La 68, Ta 69 to 80 and Tl 81 to 84. These are the relaxed atoms nearest to the defect, and any others that moved far.

| Atom | From the defect (Å) | Offset x, y, z (Å) | Moved (Å) |
|---|---|---|---|
| La68 (the defect's) | 0.00 | 0.00 0.00 0.00 | 0.10 |
| O31 | 2.34 | 2.05 0.19 −1.10 | 0.10 |
| O29 | 2.36 | −0.32 1.85 1.43 | 0.02 |
| O10 | 2.38 | −0.28 −2.36 −0.10 | 0.03 |
| O14 | 2.43 | −2.06 0.18 −1.26 | 0.11 |
| O19 | 2.49 | 1.93 −0.60 1.44 | 0.05 |
| O45 | 2.56 | −1.82 −0.41 1.75 | 0.02 |
| O33 | 2.62 | −0.26 2.10 −1.54 | 0.15 |
| Ta69 | 3.40 | 3.39 −0.15 0.23 | 0.08 |
| Ta80 | 3.47 | −1.69 1.33 2.72 | 0.05 |
| Ta75 | 3.47 | −3.46 −0.17 0.23 | 0.05 |
| K51 | 3.50 | 1.65 3.09 0.02 | 0.03 |
| Na49 | 3.53 | 1.74 1.31 2.78 | 0.04 |
| K52 | 3.54 | 0.07 −1.77 3.06 | 0.02 |

VASP's levels round the last filled one were these, in eV.

```
 k-point     1 :       0.2300   -0.2300    0.2500
  band No.  band energies     occupation
    323       2.4630      2.00000
    324       2.5064      2.00000
    325       2.6494      2.00000
    326       2.7008      2.00000
    327       2.9253      2.00000
    328       3.0664      2.00000
    329       4.8314      0.00000
    330       5.9237      0.00000
    331       6.0953      0.00000
    332       6.1335      0.00000
    333       6.1672      0.00000
    334       6.2023      0.00000
```

The mean potential at the atoms differs from the perfect cell's so that −0.188 eV is added to each, and the perfect cell's highest filled level, 2.835 eV, is taken away. The shares are from VASP's projections on the atoms.

| Band | Level (eV) | Filling | Atoms spanned | Largest shares |
|---|---|---|---|---|
| 328 | 0.04 | 1.00 | 4.1 | Cu66 38%, Cu67 30%, O24 5% |
| 329 | 1.81 | 0.00 | 11.8 | Tl83 13%, Tl81 13%, Tl84 13% |

VASP's potentials at the atoms were these, in eV.

```
       1 -74.9244       2 -74.8720       3 -74.9075       4 -74.9246       5 -74.5595
       6 -74.6850       7 -75.0029       8 -75.0359       9 -74.5633      10 -75.1637
      11 -74.9038      12 -75.3510      13 -75.1678      14 -75.1264      15 -75.2135
      16 -75.1729      17 -75.1927      18 -75.1751      19 -74.6882      20 -74.8932
      21 -75.0090      22 -74.6912      23 -74.8678      24 -74.5184      25 -74.9060
      26 -74.9091      27 -74.8529      28 -74.9354      29 -74.7686      30 -74.6803
      31 -75.1708      32 -75.0445      33 -74.6996      34 -75.0205      35 -74.8919
      36 -75.2826      37 -75.1515      38 -75.1060      39 -75.1768      40 -75.0602
      41 -75.1083      42 -75.1774      43 -74.6489      44 -74.8785      45 -75.0800
      46 -74.7027      47 -74.9586      48 -74.4661      49 -49.1059      50 -49.0458
      51 -12.2431      52 -12.0596      53 -12.1329      54 -11.9469      55 -47.8483
      56 -47.9188      57 -48.0024      58 -48.2227      59 -48.0316      60 -48.1689
      61 -47.9243      62 -47.9738      63 -48.0248      64 -48.2189      65 -48.0566
      66 -72.0944      67 -72.1263      68-104.5147      69 -45.8126      70 -45.8361
      71 -45.6603      72 -45.8699      73 -45.7408      74 -45.7611      75 -45.7141
      76 -45.7638      77 -45.7608      78 -45.8487      79 -45.7450      80 -45.8828
      81 -91.4709      82 -91.4313      83 -91.4655      84 -91.3812
```

The point-charge model gives +0.098 eV for the images. Beyond 4.95 Å the 47 far atoms' potentials differ from the model's by −0.182 V, with a scatter of 0.045 V. So E_corr = 0.098 − (+1)(−0.182) = +0.280 eV.

E_defect − E_perfect = −1469.8487 − (−1441.6957) = −28.153 eV.

With the second sampling of k the same atoms gave this.

```
   1 F= -.14698285E+04 E0= -.14698285E+04  d E =-.241918E-23
```

There the difference is −1469.8285 − (−1441.6728) = −28.156 eV. The error bar is √(0.003² + 0.045² + 0.001²), which is rounded to 0.05 eV.

Against the pure elements, with E_F = 0, E_f = −28.153 + (0.280) + (−6.749) − (−29.514) + (+1)(2.291) = −2.82 ± 0.05 eV. It becomes −2.82 + (−5.20) − (−7.13) = −0.89 eV when Ta-rich and −2.82 + (−5.15) − (−7.13) = −0.83 eV when Ta-poor.

##### Charge 0

VASP printed this energy after each step of the relaxation, in eV, and then these last iterations.

```
   1 F= -.14641224E+04 E0= -.14641224E+04  d E =-.111215E-46  mag=    -1.0001
   1 F= -.14646255E+04 E0= -.14646255E+04  d E =-.146463E+04  mag=    -1.0000
   2 F= -.14650150E+04 E0= -.14650150E+04  d E =-.146502E+04  mag=    -0.9989
   3 F= -.14649650E+04 E0= -.14649650E+04  d E =-.146497E+04  mag=    -0.9992
   4 F= -.14651250E+04 E0= -.14651250E+04  d E =-.146513E+04  mag=    -0.9992
   5 F= -.14651026E+04 E0= -.14651026E+04  d E =-.146510E+04  mag=    -1.0002
   6 F= -.14651306E+04 E0= -.14651306E+04  d E =-.146513E+04  mag=    -1.0000
   7 F= -.14651294E+04 E0= -.14651294E+04  d E =-.146513E+04  mag=    -0.9997
   8 F= -.14651332E+04 E0= -.14651332E+04  d E =-.146513E+04  mag=    -1.0000
   9 F= -.14651325E+04 E0= -.14651325E+04  d E =-.146513E+04  mag=    -0.9999
  10 F= -.14651340E+04 E0= -.14651340E+04  d E =-.146513E+04  mag=    -1.0001
  11 F= -.14651336E+04 E0= -.14651336E+04  d E =-.146513E+04  mag=    -0.9999
  12 F= -.14651342E+04 E0= -.14651342E+04  d E =-.146513E+04  mag=    -0.9995
  13 F= -.14651327E+04 E0= -.14651327E+04  d E =-.146513E+04  mag=    -1.0002
   1 F= -.14651344E+04 E0= -.14651344E+04  d E =-.241304E-13  mag=    -1.0000

       N       E                     dE             d eps       ncg     rms          rms(c)
...
DAV:   3    -0.146513524842E+04    0.17369E-01   -0.72815E-02  2152   0.131E+00    0.472E-01
DAV:   4    -0.146513559229E+04   -0.34387E-03   -0.57651E-02  2312   0.115E+00    0.354E-01
DAV:   5    -0.146513475124E+04    0.84105E-03   -0.12717E-02  2056   0.583E-01    0.238E-01
DAV:   6    -0.146513451203E+04    0.23921E-03   -0.95672E-03  1672   0.249E-01    0.107E-01
DAV:   7    -0.146513448988E+04    0.22142E-04   -0.18065E-03  1744   0.143E-01    0.796E-02
DAV:   8    -0.146513436995E+04    0.11993E-03   -0.35129E-04   872   0.118E-01
   1 F= -.14651344E+04 E0= -.14651344E+04  d E =-.241304E-13  mag=    -1.0000

  free  energy   TOTEN  =     -1465.13436995 eV
  energy  without entropy=    -1465.13436995  energy(sigma->0) =    -1465.13436995
```

It started from PET-MAD's structure, with the bonds round one or two ions bent to hold the extra charge, slightly shaken. In 15 steps F fell by 1.01 eV, E0 ended at −1465.1344 eV, and the largest force ended at 0.046 eV/Å. The cell's moment is −1.00 μB. The relaxation and the second sampling of k took 40 min of wall time on 16 CPU cores.

Its atoms are O 1 to 48, Na 49 to 50, K 51 to 54, Ca 55 to 65, Cu 66 to 67, La 68, Ta 69 to 80 and Tl 81 to 84. These are the relaxed atoms nearest to the defect, and any others that moved far or hold much spin, with the moments that VASP found in their spheres.

| Atom | From the defect (Å) | Offset x, y, z (Å) | Moved (Å) | Moment (μB) |
|---|---|---|---|---|
| La68 (the defect's) | 0.00 | 0.00 0.00 0.00 | 0.10 | 0.00 |
| O31 | 2.33 | 2.06 0.24 −1.07 | 0.13 | 0.00 |
| O29 | 2.35 | −0.33 1.85 1.42 | 0.01 | 0.00 |
| O10 | 2.37 | −0.29 −2.35 −0.05 | 0.06 | 0.00 |
| O14 | 2.42 | −2.07 0.20 −1.24 | 0.08 | 0.00 |
| O19 | 2.49 | 1.93 −0.59 1.45 | 0.05 | 0.00 |
| O45 | 2.56 | −1.83 −0.40 1.75 | 0.02 | 0.00 |
| O33 | 2.63 | −0.26 2.11 −1.54 | 0.15 | 0.00 |
| Ta69 | 3.40 | 3.39 −0.14 0.24 | 0.10 | 0.00 |
| Ta75 | 3.47 | −3.46 −0.16 0.25 | 0.04 | 0.00 |
| Ta80 | 3.48 | −1.71 1.34 2.72 | 0.06 | −0.01 |
| K51 | 3.49 | 1.64 3.08 0.03 | 0.03 | 0.00 |
| K52 | 3.54 | 0.07 −1.77 3.06 | 0.02 | 0.00 |
| Na49 | 3.54 | 1.72 1.30 2.81 | 0.07 | 0.00 |

VASP's levels round the last filled one were these, in eV.

```
 spin component 1
 k-point     1 :       0.2300   -0.2300    0.2500
  band No.  band energies     occupation
    323       2.6432      1.00000
    324       2.6708      1.00000
    325       2.8025      1.00000
    326       2.8354      1.00000
    327       3.0657      1.00000
    328       3.2013      1.00000
    329       5.1046      0.00000
    330       5.9558      0.00000
    331       6.0746      0.00000
    332       6.1121      0.00000
    333       6.1589      0.00000
    334       6.2119      0.00000
 spin component 2
 k-point     1 :       0.2300   -0.2300    0.2500
  band No.  band energies     occupation
    324       2.6578      1.00000
    325       2.7728      1.00000
    326       2.8044      1.00000
    327       2.9443      1.00000
    328       3.0891      1.00000
    329       4.6057      1.00000
    330       5.8644      0.00000
    331       6.0666      0.00000
    332       6.0973      0.00000
    333       6.1489      0.00000
    334       6.1806      0.00000
    335       6.2273      0.00000
```

The mean potential at the atoms differs from the perfect cell's so that −0.180 eV is added to each, and the perfect cell's highest filled level, 2.835 eV, is taken away. The shares are from VASP's projections on the atoms.

| Spin | Band | Level (eV) | Filling | Atoms spanned | Largest shares |
|---|---|---|---|---|---|
| up | 328 | 0.19 | 1.00 | 3.8 | Cu66 37%, Cu67 35%, O48 4% |
| up | 329 | 2.09 | 0.00 | 11.8 | Tl83 14%, Tl81 13%, Tl82 13% |
| down | 329 | 1.59 | 1.00 | 11.3 | Tl83 14%, Tl81 13%, Tl82 13% |
| down | 330 | 2.85 | 0.00 | 22.3 | Ta72 7%, Ta78 7%, Ta76 7% |

The orbital that holds the electron, or part of it, spans 11.3 atoms and lies near the conduction band's edge, so the electron has gone to the band. From this start the defect doesn't localise that carrier, so this isn't counted as a charge state of its own. The carrier is taken as free, which leaves out any weaker binding.

##### Its transition levels

Only charge +1 counts as a state of its own, so no level is found.

#### The Ti-on-Ta substitute, on site Ta2

##### Charge +1, with two parallel spins

VASP printed this energy after each step of the relaxation, in eV, and then these last iterations.

```
   1 F= -.14075069E+04 E0= -.14075069E+04  d E =-.990848E-12  mag=     2.0000
   1 F= -.14077531E+04 E0= -.14077531E+04  d E =-.140775E+04  mag=     2.0000
   2 F= -.14080391E+04 E0= -.14080391E+04  d E =-.140804E+04  mag=     2.0000
   3 F= -.14079418E+04 E0= -.14079418E+04  d E =-.140794E+04  mag=     2.0000
   4 F= -.14080839E+04 E0= -.14080839E+04  d E =-.140808E+04  mag=     2.0000
   5 F= -.14081510E+04 E0= -.14081510E+04  d E =-.140815E+04  mag=     2.0000
   6 F= -.14081502E+04 E0= -.14081502E+04  d E =-.140815E+04  mag=     2.0000
   7 F= -.14081587E+04 E0= -.14081587E+04  d E =-.140816E+04  mag=     2.0000
   8 F= -.14081587E+04 E0= -.14081587E+04  d E =-.140816E+04  mag=     2.0000
   9 F= -.14081599E+04 E0= -.14081599E+04  d E =-.140816E+04  mag=     2.0000
   1 F= -.14081596E+04 E0= -.14081596E+04  d E =-.763778E-16  mag=     2.0000

       N       E                     dE             d eps       ncg     rms          rms(c)
...
DAV:   3    -0.140816499778E+04    0.21270E-01   -0.87564E-02  1848   0.263E+00    0.598E-01
DAV:   4    -0.140816028151E+04    0.47163E-02   -0.81253E-02  2000   0.205E+00    0.331E-01
DAV:   5    -0.140816014925E+04    0.13226E-03   -0.19040E-02  1840   0.708E-01    0.249E-01
DAV:   6    -0.140815977578E+04    0.37347E-03   -0.11934E-02  1800   0.390E-01    0.131E-01
DAV:   7    -0.140815971547E+04    0.60306E-04   -0.21707E-03  1608   0.338E-01    0.927E-02
DAV:   8    -0.140815955945E+04    0.15602E-03   -0.58767E-04  1080   0.154E-01
   1 F= -.14081596E+04 E0= -.14081596E+04  d E =-.763778E-16  mag=     2.0000

  free  energy   TOTEN  =     -1408.15955945 eV
  energy  without entropy=    -1408.15955945  energy(sigma->0) =    -1408.15955945
```

It has 2 holes more than the nominal charges would give. It started from the neutral state's atoms. In 11 steps F fell by 0.65 eV, E0 ended at −1408.1596 eV, and the largest force ended at 0.040 eV/Å. The cell's moment was held at 2.00 μB. The relaxation and the second sampling of k took 34 min of wall time on 16 CPU cores.

Its atoms are O 1 to 48, Na 49 to 50, K 51 to 54, Ca 55 to 66, Ti 67, Cu 68 to 69, Ta 70 to 80 and Tl 81 to 84. These are the relaxed atoms nearest to the defect, and any others that moved far or hold much spin, with the moments that VASP found in their spheres.

| Atom | From the defect (Å) | Offset x, y, z (Å) | Moved (Å) | Moment (μB) |
|---|---|---|---|---|
| Ti67 (the defect's) | 0.00 | 0.00 0.00 0.00 | 0.11 | 0.00 |
| O34 | 1.85 | 1.28 1.26 −0.46 | 0.05 | 0.00 |
| O30 | 1.86 | 1.33 −1.30 0.19 | 0.03 | 0.00 |
| O44 | 1.92 | −0.26 0.03 1.91 | 0.03 | 0.00 |
| O42 | 2.11 | −1.48 1.45 −0.36 | 0.03 | 0.00 |
| O37 | 2.14 | −0.35 −0.82 −1.94 | 0.06 | 0.01 |
| O25 | 2.22 | −1.63 −1.45 0.42 | 0.02 | 0.00 |
| Ca61 | 3.07 | −0.10 −3.04 −0.36 | 0.06 | 0.00 |
| Ca58 | 3.25 | 3.24 0.10 −0.23 | 0.04 | 0.00 |
| Ca63 | 3.28 | 1.55 −1.58 2.42 | 0.02 | 0.00 |
| Ta79 | 3.30 | −1.82 −1.39 2.37 | 0.04 | 0.00 |
| Tl84 | 3.33 | 0.67 1.46 −2.92 | 0.19 | 0.00 |
| Ca64 | 3.40 | −3.39 0.10 −0.22 | 0.06 | 0.00 |
| O21 | 3.47 | −0.25 3.18 1.38 | 0.01 | 0.00 |
| O32 | 3.95 | −3.08 −0.96 −2.28 | 0.06 | 0.11 |
| O8 | 4.38 | 3.62 −0.97 −2.27 | 0.06 | 0.11 |
| Cu68 | 4.53 | 2.41 −1.19 −3.65 | 0.40 | 0.57 |
| Cu69 | 5.76 | −4.29 −1.19 −3.65 | 0.40 | 0.57 |
| O48 | 5.84 | −3.09 −2.57 −4.23 | 0.14 | 0.18 |
| O24 | 6.08 | 3.53 2.37 4.34 | 0.15 | 0.17 |

VASP's levels round the last filled one were these, in eV.

```
 spin component 1
 k-point     1 :       0.2300   -0.2300    0.2500
  band No.  band energies     occupation
    323       1.5132      1.00000
    324       1.5466      1.00000
    325       1.6285      1.00000
    326       1.6730      1.00000
    327       1.7168      1.00000
    328       1.7567      1.00000
    329       4.4662      0.00000
    330       5.5998      0.00000
    331       5.7456      0.00000
    332       5.8620      0.00000
    333       5.9063      0.00000
    334       5.9572      0.00000
 spin component 2
 k-point     1 :       0.2300   -0.2300    0.2500
  band No.  band energies     occupation
    321       1.4988      1.00000
    322       1.5204      1.00000
    323       1.5873      1.00000
    324       1.6527      1.00000
    325       1.8179      1.00000
    326       1.8289      1.00000
    327       3.1869      0.00000
    328       3.2356      0.00000
    329       4.5243      0.00000
    330       5.6044      0.00000
    331       5.7627      0.00000
    332       5.8652      0.00000
```

The mean potential at the atoms differs from the perfect cell's so that +0.037 eV is added to each, and the perfect cell's highest filled level, 2.835 eV, is taken away. The shares are from VASP's projections on the atoms.

| Spin | Band | Level (eV) | Filling | Atoms spanned | Largest shares |
|---|---|---|---|---|---|
| up | 328 | −1.04 | 1.00 | 24 | Tl84 11%, Cu68 8%, Tl83 7% |
| up | 329 | 1.67 | 0.00 | 9.2 | Tl82 17%, Tl83 17%, Tl81 16% |
| down | 326 | −0.97 | 1.00 | 17.9 | Cu69 13%, Cu68 13%, Tl84 6% |
| down | 327 | 0.39 | 0.00 | 2.4 | Cu68 63%, O24 15%, O8 9% |
| down | 328 | 0.44 | 0.00 | 2.3 | Cu69 63%, O48 16%, O32 10% |

VASP's potentials at the atoms were these, in eV.

```
       1 -75.0719       2 -74.8569       3 -75.0825       4 -74.9822       5 -74.7586
       6 -74.8734       7 -75.1320       8 -75.5031       9 -74.8066      10 -75.2129
      11 -75.1305      12 -75.5045      13 -75.7427      14 -75.3018      15 -75.3052
      16 -75.2905      17 -75.1816      18 -75.3032      19 -74.7157      20 -75.2009
      21 -75.0483      22 -74.8501      23 -75.2106      24 -75.2785      25 -74.8935
      26 -75.0534      27 -75.0660      28 -75.1365      29 -74.8366      30 -74.5835
      31 -75.0785      32 -75.4985      33 -74.7785      34 -74.8297      35 -75.1041
      36 -75.4135      37 -75.4190      38 -75.2660      39 -75.2833      40 -75.2633
      41 -75.2994      42 -74.9370      43 -74.7659      44 -74.8842      45 -75.0948
      46 -74.8559      47 -75.2067      48 -75.1148      49 -49.2306      50 -49.2295
      51 -12.3821      52 -12.2183      53 -12.3202      54 -12.2129      55 -48.0572
      56 -48.2158      57 -48.2418      58 -48.3886      59 -48.2927      60 -48.3945
      61 -47.9739      62 -48.1792      63 -48.1554      64 -48.4370      65 -48.3644
      66 -48.3396      67 -59.0562      68 -74.1229      69 -74.0811      70 -45.7931
      71 -46.0466      72 -45.8902      73 -46.2324      74 -45.9462      75 -45.9990
      76 -45.9255      77 -45.9229      78 -46.0821      79 -45.8474      80 -46.0532
      81 -91.7600      82 -91.8589      83 -91.7827      84 -91.6824
```

Cu68, 4.5 Å away, lies 1.7 V from the far atoms' median, and its moment has gone from 0.00 to 0.57 μB, so it holds a carrier. So the alignment leaves out O24 and O36. Cu69, 5.8 Å away, lies 1.7 V from the far atoms' median, and its moment has gone from 0.00 to 0.57 μB, so it holds a carrier. So the alignment leaves out O12, O48 and Cu69.

The point-charge model gives +0.098 eV for the images. Beyond 4.95 Å the 41 remaining far atoms' potentials differ from the model's by +0.045 V, with a scatter of 0.102 V. So E_corr = 0.098 − (+1)(0.045) = +0.053 eV.

E_defect − E_perfect = −1408.1596 − (−1441.6957) = 33.536 eV.

With the second sampling of k the same atoms gave this.

```
   1 F= -.14080807E+04 E0= -.14080807E+04  d E =-.115274E-12  mag=     2.0000
```

There the difference is −1408.0807 − (−1441.6728) = 33.592 eV. The error bar is √(0.056² + 0.102² + 0.001²), which is rounded to 0.12 eV.

Against the pure elements, with E_F = 0, E_f = 33.536 + (0.053) + (−48.415) − (−12.714) + (+1)(2.291) = 0.18 ± 0.12 eV. It becomes 0.18 + (−7.58) − (−6.92) = −0.48 eV when Ta-rich and 0.18 + (−7.69) − (−6.93) = −0.59 eV when Ta-poor.

##### Charge +1, another start, started with one Tl oxidised by two

VASP printed this energy after each step of the relaxation, in eV, and then these last iterations.

```
   1 F= -.13941264E+04 E0= -.13941258E+04  d E =-.113780E-02
   1 F= -.14003644E+04 E0= -.14003639E+04  d E =-.140036E+04
   1 F= -.14035326E+04 E0= -.14035306E+04  d E =-.388212E-02
   1 F= -.14057929E+04 E0= -.14057898E+04  d E =-.609251E-02
   1 F= -.14061607E+04 E0= -.14061565E+04  d E =-.855942E-02
   1 F= -.14066036E+04 E0= -.14065983E+04  d E =-.107154E-01
   1 F= -.14062197E+04 E0= -.14062143E+04  d E =-.108392E-01
   1 F= -.14070022E+04 E0= -.14069956E+04  d E =-.132410E-01
   1 F= -.14068338E+04 E0= -.14068270E+04  d E =-.136723E-01
   1 F= -.14071240E+04 E0= -.14071160E+04  d E =-.159718E-01
   1 F= -.14071235E+04 E0= -.14071136E+04  d E =-.196708E-01
   1 F= -.14072154E+04 E0= -.14072054E+04  d E =-.199512E-01
   1 F= -.14072197E+04 E0= -.14072094E+04  d E =-.207122E-01
   1 F= -.14072937E+04 E0= -.14072829E+04  d E =-.215918E-01
   1 F= -.14072978E+04 E0= -.14072868E+04  d E =-.221399E-01
   1 F= -.14073328E+04 E0= -.14073217E+04  d E =-.221483E-01
   1 F= -.14073430E+04 E0= -.14073318E+04  d E =-.224362E-01
   1 F= -.14073598E+04 E0= -.14073486E+04  d E =-.224870E-01
   1 F= -.14073665E+04 E0= -.14073554E+04  d E =-.222147E-01
   1 F= -.14073664E+04 E0= -.14073553E+04  d E =-.222089E-01
   1 F= -.14073655E+04 E0= -.14073546E+04  d E =-.140737E+04
   2 F= -.14073759E+04 E0= -.14073650E+04  d E =-.140738E+04
   3 F= -.14073753E+04 E0= -.14073647E+04  d E =-.140738E+04
   4 F= -.14073740E+04 E0= -.14073635E+04  d E =-.140737E+04
   5 F= -.14073736E+04 E0= -.14073633E+04  d E =-.140737E+04
   6 F= -.14073774E+04 E0= -.14073668E+04  d E =-.140738E+04
   7 F= -.14073773E+04 E0= -.14073667E+04  d E =-.140738E+04
   8 F= -.14073785E+04 E0= -.14073680E+04  d E =-.140738E+04
   9 F= -.14073776E+04 E0= -.14073673E+04  d E =-.140738E+04
  10 F= -.14073778E+04 E0= -.14073677E+04  d E =-.140738E+04
  11 F= -.14073737E+04 E0= -.14073637E+04  d E =-.140737E+04
  12 F= -.14073749E+04 E0= -.14073648E+04  d E =-.140737E+04
   1 F= -.14073749E+04 E0= -.14073648E+04  d E =-.202157E-01

       N       E                     dE             d eps       ncg     rms          rms(c)
...
DAV:  17    -0.140737614524E+04   -0.28136E-02   -0.87529E-03   720   0.243E-01    0.263E+00
DAV:  18    -0.140737038228E+04    0.57630E-02   -0.10074E-02   568   0.144E-01    0.729E-01
DAV:  19    -0.140737419010E+04   -0.38078E-02   -0.93278E-04   512   0.830E-02    0.647E-01
DAV:  20    -0.140737443846E+04   -0.24836E-03   -0.16990E-03   400   0.612E-02    0.666E-02
DAV:  21    -0.140737485383E+04   -0.41536E-03   -0.36370E-04   432   0.550E-02    0.841E-02
DAV:  22    -0.140737490362E+04   -0.49794E-04   -0.68994E-04   352   0.559E-02
   1 F= -.14073749E+04 E0= -.14073648E+04  d E =-.202157E-01

  free  energy   TOTEN  =     -1407.37490362 eV
  energy  without entropy=    -1407.35468793  energy(sigma->0) =    -1407.36479578
```

It started from the atoms of charge 0, with that cation's neighbours drawn in. In 33 steps F fell by 13.25 eV, E0 ended at −1407.3648 eV, and the largest force ended at 0.153 eV/Å. Its electrons are even in number, and this run had no unpaired spins. The last 14 of those steps, a run of their own, and the second sampling of k took 38 min of wall time on 16 CPU cores.

Its atoms are O 1 to 48, Na 49 to 50, K 51 to 54, Ca 55 to 66, Ti 67, Cu 68 to 69, Ta 70 to 80 and Tl 81 to 84. These are the relaxed atoms nearest to the defect, and any others that moved far.

| Atom | From the defect (Å) | Offset x, y, z (Å) | Moved (Å) |
|---|---|---|---|
| Ti67 (the defect's) | 0.00 | 0.00 0.00 0.00 | 0.11 |
| O34 | 1.85 | 1.28 1.26 −0.46 | 0.05 |
| O30 | 1.86 | 1.33 −1.30 0.18 | 0.04 |
| O44 | 1.92 | −0.25 0.02 1.90 | 0.04 |
| O42 | 2.10 | −1.49 1.44 −0.34 | 0.02 |
| O37 | 2.14 | −0.37 −0.81 −1.95 | 0.05 |
| O25 | 2.22 | −1.63 −1.46 0.42 | 0.02 |
| Ca61 | 3.07 | −0.09 −3.05 −0.37 | 0.06 |
| Ca58 | 3.25 | 3.24 0.09 −0.23 | 0.04 |
| Ca63 | 3.28 | 1.56 −1.58 2.42 | 0.03 |
| Ta79 | 3.30 | −1.82 −1.40 2.37 | 0.04 |
| Tl84 | 3.34 | 0.78 1.40 −2.93 | 0.22 |
| Ca64 | 3.40 | −3.39 0.09 −0.22 | 0.05 |
| O21 | 3.46 | −0.24 3.17 1.37 | 0.01 |
| Cu68 | 4.53 | 2.43 −1.12 −3.65 | 0.33 |
| Cu69 | 5.77 | −4.30 −1.20 −3.65 | 0.39 |

VASP's levels round the last filled one were these, in eV.

```
 k-point     1 :       0.2300   -0.2300    0.2500
  band No.  band energies     occupation
    322       1.5099      2.00000
    323       1.5875      2.00000
    324       1.6618      2.00000
    325       1.7989      2.00000
    326       1.8324      2.00000
    327       2.4629      1.36105
    328       2.4762      0.63895
    329       4.4987      0.00000
    330       5.5953      0.00000
    331       5.7438      0.00000
    332       5.8602      0.00000
    333       5.9040      0.00000
```

The mean potential at the atoms differs from the perfect cell's so that +0.040 eV is added to each, and the perfect cell's highest filled level, 2.835 eV, is taken away. The shares are from VASP's projections on the atoms.

| Band | Level (eV) | Filling | Atoms spanned | Largest shares |
|---|---|---|---|---|
| 327 | −0.33 | 0.68 | 5.5 | Cu68 30%, Cu69 26%, O24 9% |
| 328 | −0.32 | 0.32 | 5.6 | Cu69 29%, Cu68 26%, O48 10% |

The orbital that holds the hole, or part of it, spans 5.5 atoms and lies near the valence band's edge, so the hole has gone to the band. Another start for this charge left no carrier in a band, and that one counts as the defect's own state. Its cell's energy is 0.79 eV lower than this.

##### Charge 0

VASP printed this energy after each step of the relaxation, in eV, and then these last iterations.

```
   1 F= -.14043312E+04 E0= -.14043256E+04  d E =-.112073E-01  mag=     0.0184
   1 F= -.14045817E+04 E0= -.14045761E+04  d E =-.140458E+04  mag=    -0.1696
   2 F= -.14048868E+04 E0= -.14048817E+04  d E =-.140489E+04  mag=    -0.3745
   3 F= -.14049170E+04 E0= -.14049151E+04  d E =-.140492E+04  mag=    -0.7492
   4 F= -.14046043E+04 E0= -.14046043E+04  d E =-.140460E+04  mag=    -1.0002
   5 F= -.14049946E+04 E0= -.14049946E+04  d E =-.140499E+04  mag=    -0.9999
   6 F= -.14050186E+04 E0= -.14050186E+04  d E =-.140502E+04  mag=    -0.9998
   7 F= -.14050843E+04 E0= -.14050843E+04  d E =-.140508E+04  mag=    -1.0003
   8 F= -.14050921E+04 E0= -.14050921E+04  d E =-.140509E+04  mag=    -1.0003
   9 F= -.14051052E+04 E0= -.14051052E+04  d E =-.140511E+04  mag=    -1.0000
  10 F= -.14051080E+04 E0= -.14051080E+04  d E =-.140511E+04  mag=    -1.0002
  11 F= -.14051113E+04 E0= -.14051113E+04  d E =-.140511E+04  mag=    -1.0004
  12 F= -.14051126E+04 E0= -.14051126E+04  d E =-.140511E+04  mag=    -1.0000
  13 F= -.14051141E+04 E0= -.14051141E+04  d E =-.140511E+04  mag=    -1.0001
  14 F= -.14051146E+04 E0= -.14051146E+04  d E =-.140511E+04  mag=    -1.0001
  15 F= -.14051153E+04 E0= -.14051153E+04  d E =-.140512E+04  mag=    -0.9998
  16 F= -.14051158E+04 E0= -.14051158E+04  d E =-.140512E+04  mag=    -0.9997
  17 F= -.14051162E+04 E0= -.14051162E+04  d E =-.140512E+04  mag=    -0.9996
  18 F= -.14051135E+04 E0= -.14051135E+04  d E =-.140511E+04  mag=    -0.9995
   1 F= -.14051166E+04 E0= -.14051166E+04  d E =-.223306E-15  mag=    -1.0000

       N       E                     dE             d eps       ncg     rms          rms(c)
...
DAV:   4    -0.140511786529E+04    0.18962E-01   -0.28311E-01  2088   0.295E+00    0.593E-01
DAV:   5    -0.140511960827E+04   -0.17430E-02   -0.81487E-02  1872   0.112E+00    0.497E-01
DAV:   6    -0.140511746035E+04    0.21479E-02   -0.19751E-02  2160   0.706E-01    0.302E-01
DAV:   7    -0.140511689831E+04    0.56204E-03   -0.11085E-02  1944   0.548E-01    0.140E-01
DAV:   8    -0.140511669043E+04    0.20788E-03   -0.21043E-03  1632   0.312E-01    0.763E-02
DAV:   9    -0.140511656192E+04    0.12851E-03   -0.42922E-04   816   0.155E-01
   1 F= -.14051166E+04 E0= -.14051166E+04  d E =-.223306E-15  mag=    -1.0000

  free  energy   TOTEN  =     -1405.11656192 eV
  energy  without entropy=    -1405.11656192  energy(sigma->0) =    -1405.11656192
```

It has 1 hole more than the nominal charges would give. It started from PET-MAD's structure, with the bonds round one or two ions bent to hold the extra charge, slightly shaken. In 20 steps F fell by 0.79 eV, E0 ended at −1405.1166 eV, and the largest force ended at 0.024 eV/Å. The cell's moment is −1.00 μB. The relaxation and the second sampling of k took 91 min of wall time on 16 CPU cores.

Its atoms are O 1 to 48, Na 49 to 50, K 51 to 54, Ca 55 to 66, Ti 67, Cu 68 to 69, Ta 70 to 80 and Tl 81 to 84. These are the relaxed atoms nearest to the defect, and any others that moved far or hold much spin, with the moments that VASP found in their spheres.

| Atom | From the defect (Å) | Offset x, y, z (Å) | Moved (Å) | Moment (μB) |
|---|---|---|---|---|
| Ti67 (the defect's) | 0.00 | 0.00 0.00 0.00 | 0.13 | 0.00 |
| O34 | 1.85 | 1.27 1.25 −0.46 | 0.06 | 0.00 |
| O30 | 1.87 | 1.32 −1.30 0.18 | 0.05 | 0.00 |
| O44 | 1.92 | −0.25 0.03 1.90 | 0.04 | 0.00 |
| O42 | 2.10 | −1.49 1.44 −0.35 | 0.03 | 0.00 |
| O37 | 2.14 | −0.40 −0.84 −1.93 | 0.01 | 0.00 |
| O25 | 2.23 | −1.63 −1.46 0.43 | 0.03 | 0.00 |
| Ca61 | 3.07 | −0.10 −3.05 −0.37 | 0.07 | 0.00 |
| Ca58 | 3.25 | 3.24 0.10 −0.23 | 0.04 | 0.00 |
| Ca63 | 3.28 | 1.57 −1.57 2.41 | 0.04 | 0.00 |
| Ta79 | 3.30 | −1.82 −1.41 2.37 | 0.03 | 0.00 |
| Tl84 | 3.32 | 0.61 1.38 −2.96 | 0.18 | 0.00 |
| Ca64 | 3.39 | −3.39 0.08 −0.22 | 0.05 | 0.00 |
| O21 | 3.47 | −0.25 3.17 1.38 | 0.03 | 0.00 |
| O32 | 3.98 | −3.11 −1.00 −2.28 | 0.07 | −0.11 |
| Cu69 | 5.78 | −4.31 −1.22 −3.66 | 0.40 | −0.57 |
| O48 | 5.86 | −3.10 −2.60 −4.23 | 0.15 | −0.18 |

VASP's levels round the last filled one were these, in eV.

```
 spin component 1
 k-point     1 :       0.2300   -0.2300    0.2500
  band No.  band energies     occupation
    322       1.6969      1.00000
    323       1.7576      1.00000
    324       1.8348      1.00000
    325       2.2204      1.00000
    326       2.4134      1.00000
    327       2.7083      1.00000
    328       3.1872      0.00000
    329       4.5535      0.00000
    330       5.5797      0.00000
    331       5.7494      0.00000
    332       5.8687      0.00000
    333       5.9116      0.00000
 spin component 2
 k-point     1 :       0.2300   -0.2300    0.2500
  band No.  band energies     occupation
    323       1.6508      1.00000
    324       1.7361      1.00000
    325       1.8277      1.00000
    326       2.2194      1.00000
    327       2.4113      1.00000
    328       2.7035      1.00000
    329       4.5262      0.00000
    330       5.5769      0.00000
    331       5.7390      0.00000
    332       5.8678      0.00000
    333       5.9099      0.00000
    334       5.9655      0.00000
```

The mean potential at the atoms differs from the perfect cell's so that +0.020 eV is added to each, and the perfect cell's highest filled level, 2.835 eV, is taken away. The shares are from VASP's projections on the atoms.

| Spin | Band | Level (eV) | Filling | Atoms spanned | Largest shares |
|---|---|---|---|---|---|
| up | 327 | −0.11 | 1.00 | 2.4 | Cu68 63%, O24 10%, Tl84 6% |
| up | 328 | 0.37 | 0.00 | 2.3 | Cu69 63%, O48 16%, O32 10% |
| down | 328 | −0.11 | 1.00 | 2.4 | Cu68 63%, O24 10%, Tl84 6% |
| down | 329 | 1.71 | 0.00 | 10.5 | Tl82 16%, Tl83 15%, Tl81 14% |

The extra carrier sits on Cu69, 5.8 Å away, so this state is a polaron at a distance from the defect, and a nearer ion might bind it more strongly.

E_defect − E_perfect = −1405.1166 − (−1441.6957) = 36.579 eV.

With the second sampling of k the same atoms gave this.

```
   1 F= -.14050729E+04 E0= -.14050729E+04  d E =-.208083E-23  mag=    -1.0000
```

There the difference is −1405.0729 − (−1441.6728) = 36.600 eV. The error bar is √(0.021² + 0.001²), which is rounded to 0.02 eV.

Against the pure elements, with E_F = 0, E_f = 36.579 + (−48.415) − (−12.714) = 0.88 ± 0.02 eV. It becomes 0.88 + (−7.58) − (−6.92) = 0.22 eV when Ta-rich and 0.88 + (−7.69) − (−6.93) = 0.11 eV when Ta-poor.

##### Charge −1

VASP printed this energy after each step of the relaxation, in eV, and then these last iterations.

```
   1 F= -.14014400E+04 E0= -.14014400E+04  d E =-.299128E-16
   1 F= -.14010808E+04 E0= -.14010808E+04  d E =-.140108E+04
   2 F= -.14018412E+04 E0= -.14018412E+04  d E =-.140184E+04
   3 F= -.14019167E+04 E0= -.14019167E+04  d E =-.140192E+04
   4 F= -.14019767E+04 E0= -.14019767E+04  d E =-.140198E+04
   5 F= -.14019896E+04 E0= -.14019896E+04  d E =-.140199E+04
   6 F= -.14019944E+04 E0= -.14019944E+04  d E =-.140199E+04
   7 F= -.14019960E+04 E0= -.14019960E+04  d E =-.140200E+04
   8 F= -.14019974E+04 E0= -.14019974E+04  d E =-.140200E+04
   9 F= -.14019978E+04 E0= -.14019978E+04  d E =-.140200E+04
  10 F= -.14019979E+04 E0= -.14019979E+04  d E =-.140200E+04
   1 F= -.14019974E+04 E0= -.14019974E+04  d E =-.156263E-12

       N       E                     dE             d eps       ncg     rms          rms(c)
...
DAV:   3    -0.140200678359E+04    0.25068E-01   -0.21807E-01   912   0.286E+00    0.998E-01
DAV:   4    -0.140199788468E+04    0.88989E-02   -0.13771E-01   960   0.243E+00    0.450E-01
DAV:   5    -0.140199771447E+04    0.17021E-03   -0.24310E-02   968   0.677E-01    0.293E-01
DAV:   6    -0.140199758853E+04    0.12594E-03   -0.10878E-02   888   0.478E-01    0.177E-01
DAV:   7    -0.140199753661E+04    0.51917E-04   -0.36252E-03   792   0.356E-01    0.103E-01
DAV:   8    -0.140199738071E+04    0.15590E-03   -0.41435E-04   408   0.140E-01
   1 F= -.14019974E+04 E0= -.14019974E+04  d E =-.156263E-12

  free  energy   TOTEN  =     -1401.99738071 eV
  energy  without entropy=    -1401.99738071  energy(sigma->0) =    -1401.99738071
```

At this charge every ion could keep its nominal one. It started from the perfect crystal's positions, slightly shaken. In 12 steps F fell by 0.56 eV, E0 ended at −1401.9974 eV, and the largest force ended at 0.033 eV/Å. Its electrons are even in number, and this run had no unpaired spins. The relaxation and the second sampling of k took 19 min of wall time on 16 CPU cores.

Its atoms are O 1 to 48, Na 49 to 50, K 51 to 54, Ca 55 to 66, Ti 67, Cu 68 to 69, Ta 70 to 80 and Tl 81 to 84. These are the relaxed atoms nearest to the defect, and any others that moved far.

| Atom | From the defect (Å) | Offset x, y, z (Å) | Moved (Å) |
|---|---|---|---|
| Ti67 (the defect's) | 0.00 | 0.00 0.00 0.00 | 0.08 |
| O34 | 1.85 | 1.27 1.27 −0.42 | 0.06 |
| O30 | 1.87 | 1.34 −1.29 0.23 | 0.02 |
| O44 | 1.95 | −0.25 0.04 1.93 | 0.03 |
| O37 | 2.08 | −0.38 −0.83 −1.87 | 0.03 |
| O42 | 2.11 | −1.49 1.47 −0.30 | 0.02 |
| O25 | 2.23 | −1.64 −1.44 0.46 | 0.04 |
| Ca61 | 3.04 | −0.10 −3.02 −0.35 | 0.06 |
| Ca58 | 3.25 | 3.24 0.13 −0.18 | 0.04 |
| Tl84 | 3.27 | 0.61 1.36 −2.91 | 0.20 |
| Ca63 | 3.30 | 1.55 −1.55 2.46 | 0.02 |
| Ta79 | 3.31 | −1.82 −1.37 2.41 | 0.04 |
| Ca64 | 3.40 | −3.40 0.12 −0.17 | 0.05 |
| O21 | 3.51 | −0.23 3.20 1.42 | 0.02 |

VASP's levels round the last filled one were these, in eV.

```
 k-point     1 :       0.2300   -0.2300    0.2500
  band No.  band energies     occupation
    323       2.2088      2.00000
    324       2.2527      2.00000
    325       2.4040      2.00000
    326       2.4286      2.00000
    327       2.6919      2.00000
    328       2.8640      2.00000
    329       4.6129      0.00000
    330       5.5618      0.00000
    331       5.7299      0.00000
    332       5.8323      0.00000
    333       5.8666      0.00000
    334       5.9347      0.00000
```

The mean potential at the atoms differs from the perfect cell's so that +0.004 eV is added to each, and the perfect cell's highest filled level, 2.835 eV, is taken away. The shares are from VASP's projections on the atoms.

| Band | Level (eV) | Filling | Atoms spanned | Largest shares |
|---|---|---|---|---|
| 328 | 0.03 | 1.00 | 3.3 | Cu69 52%, Cu68 13%, O48 10% |
| 329 | 1.78 | 0.00 | 11.8 | Tl83 14%, Tl81 13%, Tl82 13% |

VASP's potentials at the atoms were these, in eV.

```
       1 -75.1265       2 -74.9136       3 -75.1052       4 -75.0494       5 -74.7858
       6 -74.9262       7 -75.2069       8 -75.2903       9 -74.8418      10 -75.2654
      11 -75.1292      12 -75.5658      13 -75.4384      14 -75.2647      15 -75.3855
      16 -75.3222      17 -75.2363      18 -75.3829      19 -74.7214      20 -75.1626
      21 -75.1441      22 -74.9340      23 -75.1123      24 -74.7705      25 -74.9324
      26 -75.1341      27 -75.0807      28 -75.2101      29 -74.8673      30 -74.6493
      31 -75.1428      32 -75.2262      33 -74.7911      34 -74.9105      35 -75.1443
      36 -75.4515      37 -75.0834      38 -75.2436      39 -75.3910      40 -75.2780
      41 -75.3637      42 -75.0127      43 -74.7869      44 -74.8821      45 -75.1930
      46 -74.9096      47 -75.1023      48 -74.4831      49 -49.3834      50 -49.3882
      51 -12.5156      52 -12.3102      53 -12.4488      54 -12.3039      55 -48.1615
      56 -48.2031      57 -48.3393      58 -48.4205      59 -48.3922      60 -48.4140
      61 -48.0578      62 -48.1396      63 -48.2538      64 -48.4407      65 -48.4513
      66 -48.3521      67 -59.0937      68 -72.4280      69 -72.3595      70 -45.8576
      71 -46.0704      72 -45.9288      73 -46.1406      74 -46.0199      75 -45.9985
      76 -45.9917      77 -45.9353      78 -45.9983      79 -45.9078      80 -46.0525
      81 -91.7789      82 -91.7201      83 -91.7907      84 -91.5582
```

The point-charge model gives +0.098 eV for the images. Beyond 4.95 Å the 45 far atoms' potentials differ from the model's by −0.002 V, with a scatter of 0.056 V. So E_corr = 0.098 − (−1)(−0.002) = +0.097 eV.

E_defect − E_perfect = −1401.9974 − (−1441.6957) = 39.698 eV.

With the second sampling of k the same atoms gave this.

```
   1 F= -.14019785E+04 E0= -.14019785E+04  d E =-.170367E-25
```

There the difference is −1401.9785 − (−1441.6728) = 39.694 eV. The error bar is √(0.004² + 0.056² + 0.001²), which is rounded to 0.06 eV.

Against the pure elements, with E_F = 0, E_f = 39.698 + (0.097) + (−48.415) − (−12.714) + (−1)(2.291) = 1.80 ± 0.06 eV. It becomes 1.80 + (−7.58) − (−6.92) = 1.14 eV when Ta-rich and 1.80 + (−7.69) − (−6.93) = 1.04 eV when Ta-poor.

##### Its transition levels

Its lowest states cross where E_F = (0.88 − (0.18))/1 = 0.70 eV, from +1 to 0 and E_F = (1.80 − (0.88))/1 = 0.92 eV, from 0 to −1.

#### The W-on-Ta substitute, on site Ta3

##### Charge +1

VASP printed this energy after each step of the relaxation, in eV, and then these last iterations.

```
   1 F= -.14449145E+04 E0= -.14449145E+04  d E =-.165734E-17
   1 F= -.14447531E+04 E0= -.14447531E+04  d E =-.144475E+04
   2 F= -.14456220E+04 E0= -.14456220E+04  d E =-.144562E+04
   3 F= -.14456057E+04 E0= -.14456057E+04  d E =-.144561E+04
   4 F= -.14456893E+04 E0= -.14456893E+04  d E =-.144569E+04
   5 F= -.14456879E+04 E0= -.14456879E+04  d E =-.144569E+04
   6 F= -.14456949E+04 E0= -.14456949E+04  d E =-.144569E+04
   7 F= -.14456948E+04 E0= -.14456948E+04  d E =-.144569E+04
   8 F= -.14456957E+04 E0= -.14456957E+04  d E =-.144570E+04
   1 F= -.14456953E+04 E0= -.14456953E+04  d E =-.695349E-12
   1 F= -.14456957E+04 E0= -.14456957E+04  d E =-.626413E-11

       N       E                     dE             d eps       ncg     rms          rms(c)
...
DAV:   2    -0.144570585957E+04    0.14193E-01   -0.10079E-01   896   0.110E+00    0.572E-01
DAV:   3    -0.144569718327E+04    0.86763E-02   -0.34586E-02  1000   0.969E-01    0.326E-01
DAV:   4    -0.144569670362E+04    0.47964E-03   -0.35347E-02  1032   0.982E-01    0.264E-01
DAV:   5    -0.144569602003E+04    0.68360E-03   -0.80830E-03   936   0.504E-01    0.160E-01
DAV:   6    -0.144569580501E+04    0.21501E-03   -0.44604E-03   768   0.163E-01    0.669E-02
DAV:   7    -0.144569574729E+04    0.57725E-04   -0.41412E-04   440   0.845E-02
   1 F= -.14456957E+04 E0= -.14456957E+04  d E =-.626413E-11

  free  energy   TOTEN  =     -1445.69574729 eV
  energy  without entropy=    -1445.69574729  energy(sigma->0) =    -1445.69574729
```

At this charge every ion could keep its nominal one. It started from the perfect crystal's positions, slightly shaken. In 11 steps F fell by 0.78 eV, E0 ended at −1445.6958 eV, and the largest force ended at 0.026 eV/Å. Its electrons are even in number, and this run had no unpaired spins. The relaxation and the second sampling of k took 16 min of wall time on 16 CPU cores.

Its atoms are O 1 to 48, Na 49 to 50, K 51 to 54, Ca 55 to 66, Cu 67 to 68, Ta 69 to 79, W 80 and Tl 81 to 84. These are the relaxed atoms nearest to the defect, and any others that moved far.

| Atom | From the defect (Å) | Offset x, y, z (Å) | Moved (Å) |
|---|---|---|---|
| W80 (the defect's) | 0.00 | 0.00 0.00 0.00 | 0.03 |
| O33 | 1.83 | 1.30 0.75 1.05 | 0.10 |
| O11 | 1.84 | 1.30 −0.87 −0.97 | 0.08 |
| O47 | 1.91 | −0.22 1.58 −1.05 | 0.06 |
| O14 | 1.94 | −0.39 −1.23 1.46 | 0.11 |
| O17 | 2.05 | −1.41 −0.93 −1.17 | 0.09 |
| O27 | 2.11 | −1.51 1.13 0.95 | 0.05 |
| Ca61 | 3.18 | −0.14 1.58 2.76 | 0.03 |
| Ta77 | 3.32 | −1.65 2.88 −0.10 | 0.05 |
| Ca60 | 3.33 | 3.33 0.00 −0.15 | 0.04 |
| Ca66 | 3.42 | −3.42 −0.04 −0.14 | 0.04 |
| O44 | 3.58 | −0.17 −0.24 −3.57 | 0.01 |
| Ca65 | 3.63 | 1.57 −1.62 2.84 | 0.05 |
| K54 | 3.64 | 1.72 1.57 −2.80 | 0.02 |

VASP's levels round the last filled one were these, in eV.

```
 k-point     1 :       0.2300   -0.2300    0.2500
  band No.  band energies     occupation
    320       2.2456      2.00000
    321       2.3144      2.00000
    322       2.4424      2.00000
    323       2.5057      2.00000
    324       2.7045      2.00000
    325       2.8582      2.00000
    326       4.6355      0.00000
    327       5.0885      0.00000
    328       5.1530      0.00000
    329       5.4316      0.00000
    330       5.8444      0.00000
    331       6.0127      0.00000
```

The mean potential at the atoms differs from the perfect cell's so that +0.016 eV is added to each, and the perfect cell's highest filled level, 2.835 eV, is taken away. The shares are from VASP's projections on the atoms.

| Band | Level (eV) | Filling | Atoms spanned | Largest shares |
|---|---|---|---|---|
| 325 | 0.04 | 1.00 | 3.6 | Cu67 48%, Cu68 20%, O24 7% |
| 326 | 1.82 | 0.00 | 11.9 | Tl83 13%, Tl81 13%, Tl84 12% |

VASP's potentials at the atoms were these, in eV.

```
       1 -75.0443       2 -75.0340       3 -74.9939       4 -75.1197       5 -74.8151
       6 -74.8706       7 -75.1553       8 -75.1860       9 -74.7546      10 -75.1918
      11 -75.9398      12 -75.4883      13 -75.3361      14 -75.6490      15 -75.3480
      16 -75.2147      17 -75.4828      18 -75.3518      19 -74.6917      20 -75.0517
      21 -75.0969      22 -74.8449      23 -75.0192      24 -74.6463      25 -75.1186
      26 -75.0439      27 -75.2439      28 -75.1043      29 -74.7412      30 -74.8232
      31 -75.1119      32 -75.4240      33 -75.7035      34 -75.1993      35 -75.0478
      36 -75.4540      37 -75.3451      38 -75.1739      39 -75.3390      40 -75.3525
      41 -75.2756      42 -75.3022      43 -74.9433      44 -75.0898      45 -75.1282
      46 -74.8987      47 -75.5817      48 -74.7087      49 -49.2339      50 -49.2458
      51 -12.3676      52 -12.1560      53 -12.3496      54 -12.2001      55 -48.0588
      56 -48.0952      57 -48.2278      58 -48.3963      59 -48.3434      60 -48.5036
      61 -48.1457      62 -48.1263      63 -48.3346      64 -48.4325      65 -48.3547
      66 -48.2923      67 -72.2964      68 -72.3304      69 -45.8887      70 -45.9612
      71 -45.8155      72 -46.0104      73 -45.9189      74 -45.9502      75 -45.9416
      76 -45.9657      77 -46.1014      78 -45.9754      79 -45.9651      80 -50.4094
      81 -91.6388      82 -91.6093      83 -91.6954      84 -91.5717
```

The point-charge model gives +0.098 eV for the images. Beyond 4.95 Å the 44 far atoms' potentials differ from the model's by 0.000 V, with a scatter of 0.044 V. So E_corr = 0.098 − (+1)(0.000) = +0.099 eV.

E_defect − E_perfect = −1445.6958 − (−1441.6957) = −4.000 eV.

With the second sampling of k the same atoms gave this.

```
   1 F= -.14456740E+04 E0= -.14456740E+04  d E =-.206179E-12
```

There the difference is −1445.6740 − (−1441.6728) = −4.001 eV. The error bar is √(0.001² + 0.044² + 0.000²), which is rounded to 0.05 eV.

Against the pure elements, with E_F = 0, E_f = −4.000 + (0.099) + (−48.415) − (−51.384) + (+1)(2.291) = 1.36 ± 0.05 eV. It becomes 1.36 + (−7.58) − (−4.29) = −1.94 eV when Ta-rich and 1.36 + (−7.69) − (−4.30) = −2.04 eV when Ta-poor.

##### Charge 0

VASP printed this energy after each step of the relaxation, in eV, and then these last iterations.

```
   1 F= -.14402290E+04 E0= -.14402290E+04  d E =-.152956E-11  mag=     0.9987
   1 F= -.14402644E+04 E0= -.14402644E+04  d E =-.144026E+04  mag=     0.9998
   2 F= -.14409326E+04 E0= -.14409325E+04  d E =-.144093E+04  mag=     1.1651
   3 F= -.14409471E+04 E0= -.14409471E+04  d E =-.144095E+04  mag=     1.1405
   4 F= -.14411098E+04 E0= -.14411098E+04  d E =-.144111E+04  mag=     0.6036
   5 F= -.14410388E+04 E0= -.14410388E+04  d E =-.144104E+04  mag=     0.9979
   6 F= -.14411394E+04 E0= -.14411394E+04  d E =-.144114E+04  mag=     1.0004
   7 F= -.14411493E+04 E0= -.14411493E+04  d E =-.144115E+04  mag=     1.0006
   8 F= -.14411537E+04 E0= -.14411537E+04  d E =-.144115E+04  mag=     1.0014
   9 F= -.14411602E+04 E0= -.14411602E+04  d E =-.144116E+04  mag=     0.9982
  10 F= -.14411599E+04 E0= -.14411599E+04  d E =-.144116E+04  mag=     0.9985
  11 F= -.14411615E+04 E0= -.14411615E+04  d E =-.144116E+04  mag=     0.9993
  12 F= -.14411619E+04 E0= -.14411619E+04  d E =-.144116E+04  mag=     1.0008
  13 F= -.14411623E+04 E0= -.14411623E+04  d E =-.144116E+04  mag=     1.0001
   1 F= -.14411623E+04 E0= -.14411623E+04  d E =-.369194E-19  mag=     1.0000

       N       E                     dE             d eps       ncg     rms          rms(c)
...
DAV:   2    -0.144117399034E+04    0.26180E-01   -0.15612E-01  1776   0.121E+00    0.828E-01
DAV:   3    -0.144116206539E+04    0.11925E-01   -0.53348E-02  1920   0.895E-01    0.371E-01
DAV:   4    -0.144116337365E+04   -0.13083E-02   -0.31828E-02  1960   0.796E-01    0.293E-01
DAV:   5    -0.144116265998E+04    0.71367E-03   -0.73162E-03  1920   0.483E-01    0.190E-01
DAV:   6    -0.144116247166E+04    0.18833E-03   -0.59008E-03  1608   0.194E-01    0.924E-02
DAV:   7    -0.144116234428E+04    0.12737E-03   -0.52721E-04   944   0.893E-02
   1 F= -.14411623E+04 E0= -.14411623E+04  d E =-.369194E-19  mag=     1.0000

  free  energy   TOTEN  =     -1441.16234428 eV
  energy  without entropy=    -1441.16234428  energy(sigma->0) =    -1441.16234428
```

It started from PET-MAD's structure, with the bonds round one or two ions bent to hold the extra charge, slightly shaken. In 15 steps F fell by 0.93 eV, E0 ended at −1441.1623 eV, and the largest force ended at 0.046 eV/Å. The cell's moment is 1.00 μB. The relaxation and the second sampling of k took 56 min of wall time on 16 CPU cores.

Its atoms are O 1 to 48, Na 49 to 50, K 51 to 54, Ca 55 to 66, Cu 67 to 68, Ta 69 to 79, W 80 and Tl 81 to 84. These are the relaxed atoms nearest to the defect, and any others that moved far or hold much spin, with the moments that VASP found in their spheres.

| Atom | From the defect (Å) | Offset x, y, z (Å) | Moved (Å) | Moment (μB) |
|---|---|---|---|---|
| W80 (the defect's) | 0.00 | 0.00 0.00 0.00 | 0.05 | 0.01 |
| O33 | 1.83 | 1.31 0.74 1.04 | 0.11 | 0.00 |
| O11 | 1.84 | 1.29 −0.86 −0.99 | 0.11 | 0.00 |
| O47 | 1.90 | −0.21 1.57 −1.05 | 0.05 | 0.00 |
| O14 | 1.95 | −0.37 −1.24 1.47 | 0.12 | 0.00 |
| O17 | 2.05 | −1.40 −0.93 −1.17 | 0.10 | 0.00 |
| O27 | 2.10 | −1.51 1.11 0.95 | 0.05 | 0.00 |
| Ca61 | 3.17 | −0.14 1.55 2.76 | 0.03 | 0.00 |
| Ta77 | 3.32 | −1.67 2.87 −0.11 | 0.06 | 0.00 |
| Ca60 | 3.34 | 3.33 −0.03 −0.15 | 0.04 | 0.00 |
| Ca66 | 3.42 | −3.41 −0.07 −0.14 | 0.05 | 0.00 |
| O44 | 3.59 | −0.16 −0.27 −3.57 | 0.01 | 0.00 |
| K54 | 3.64 | 1.73 1.55 −2.80 | 0.02 | 0.00 |
| Ca65 | 3.65 | 1.58 −1.65 2.85 | 0.05 | 0.00 |

VASP's levels round the last filled one were these, in eV.

```
 spin component 1
 k-point     1 :       0.2300   -0.2300    0.2500
  band No.  band energies     occupation
    321       2.4854      1.00000
    322       2.5548      1.00000
    323       2.6240      1.00000
    324       2.7329      1.00000
    325       2.8972      1.00000
    326       4.4339      1.00000
    327       5.0487      0.00000
    328       5.1088      0.00000
    329       5.3712      0.00000
    330       5.7928      0.00000
    331       5.9793      0.00000
    332       6.0050      0.00000
 spin component 2
 k-point     1 :       0.2300   -0.2300    0.2500
  band No.  band energies     occupation
    320       2.4188      1.00000
    321       2.4992      1.00000
    322       2.5831      1.00000
    323       2.6566      1.00000
    324       2.8469      1.00000
    325       3.0130      1.00000
    326       4.9211      0.00000
    327       5.0704      0.00000
    328       5.1243      0.00000
    329       5.3897      0.00000
    330       5.8818      0.00000
    331       6.0057      0.00000
```

The mean potential at the atoms differs from the perfect cell's so that +0.024 eV is added to each, and the perfect cell's highest filled level, 2.835 eV, is taken away. The shares are from VASP's projections on the atoms.

| Spin | Band | Level (eV) | Filling | Atoms spanned | Largest shares |
|---|---|---|---|---|---|
| up | 326 | 1.62 | 1.00 | 11.4 | Tl81 14%, Tl83 13%, Tl82 13% |
| up | 327 | 2.24 | 0.00 | 2.2 | W80 67%, O33 8%, O11 5% |
| down | 325 | 0.20 | 1.00 | 2.9 | Cu67 56%, Cu68 15%, O24 7% |
| down | 326 | 2.11 | 0.00 | 13.3 | Tl81 12%, W80 12%, Tl83 11% |

The orbital that holds the electron, or part of it, spans 11.4 atoms and lies near the conduction band's edge, so the electron has gone to the band. From this start the defect doesn't localise that carrier, so this isn't counted as a charge state of its own. The carrier is taken as free, which leaves out any weaker binding.

##### Its transition levels

Only charge +1 counts as a state of its own, so no level is found.

#### The N-on-O substitute, on site O12

##### Charge +1, with two parallel spins

VASP printed this energy after each step of the relaxation, in eV, and then these last iterations.

```
   1 F= -.14432453E+04 E0= -.14432452E+04  d E =-.231270E-03  mag=     2.0000
   1 F= -.14433512E+04 E0= -.14433511E+04  d E =-.144335E+04  mag=     2.0000
   2 F= -.14434861E+04 E0= -.14434860E+04  d E =-.144349E+04  mag=     2.0000
   3 F= -.14435252E+04 E0= -.14435249E+04  d E =-.144353E+04  mag=     2.0000
   4 F= -.14436045E+04 E0= -.14436044E+04  d E =-.144360E+04  mag=     2.0000
   5 F= -.14434457E+04 E0= -.14434457E+04  d E =-.144345E+04  mag=     2.0000
   6 F= -.14436801E+04 E0= -.14436801E+04  d E =-.144368E+04  mag=     2.0000
   7 F= -.14437132E+04 E0= -.14437132E+04  d E =-.144371E+04  mag=     2.0000
   8 F= -.14437360E+04 E0= -.14437360E+04  d E =-.144374E+04  mag=     2.0000
   9 F= -.14437476E+04 E0= -.14437476E+04  d E =-.144375E+04  mag=     2.0000
  10 F= -.14437592E+04 E0= -.14437592E+04  d E =-.144376E+04  mag=     2.0000
  11 F= -.14437619E+04 E0= -.14437619E+04  d E =-.144376E+04  mag=     2.0000
  12 F= -.14437650E+04 E0= -.14437650E+04  d E =-.144376E+04  mag=     2.0000
  13 F= -.14437651E+04 E0= -.14437651E+04  d E =-.144377E+04  mag=     2.0000
  14 F= -.14437663E+04 E0= -.14437663E+04  d E =-.144377E+04  mag=     2.0000
   1 F= -.14437660E+04 E0= -.14437660E+04  d E =-.269026E-12  mag=     2.0000

       N       E                     dE             d eps       ncg     rms          rms(c)
...
DAV:   3    -0.144377439458E+04    0.12604E-01   -0.90513E-02  1888   0.272E+00    0.744E-01
DAV:   4    -0.144376611137E+04    0.82832E-02   -0.68501E-02  2032   0.216E+00    0.268E-01
DAV:   5    -0.144376657363E+04   -0.46226E-03   -0.17205E-02  1872   0.594E-01    0.230E-01
DAV:   6    -0.144376618333E+04    0.39030E-03   -0.52368E-03  1904   0.384E-01    0.150E-01
DAV:   7    -0.144376609775E+04    0.85575E-04   -0.32524E-03  1616   0.234E-01    0.741E-02
DAV:   8    -0.144376598794E+04    0.10982E-03   -0.27925E-04   784   0.805E-02
   1 F= -.14437660E+04 E0= -.14437660E+04  d E =-.269026E-12  mag=     2.0000

  free  energy   TOTEN  =     -1443.76598794 eV
  energy  without entropy=    -1443.76598794  energy(sigma->0) =    -1443.76598794
```

It has 2 holes more than the nominal charges would give. It started from the neutral state's atoms. In 16 steps F fell by 0.52 eV, E0 ended at −1443.7660 eV, and the largest force ended at 0.055 eV/Å. The cell's moment was held at 2.00 μB. The relaxation and the second sampling of k took 49 min of wall time on 16 CPU cores.

Its atoms are N 1, O 2 to 48, Na 49 to 50, K 51 to 54, Ca 55 to 66, Cu 67 to 68, Ta 69 to 80 and Tl 81 to 84. These are the relaxed atoms nearest to the defect, and any others that moved far or hold much spin, with the moments that VASP found in their spheres.

| Atom | From the defect (Å) | Offset x, y, z (Å) | Moved (Å) | Moment (μB) |
|---|---|---|---|---|
| N1 (the defect's) | 0.00 | 0.00 0.00 0.00 | 0.16 | 0.73 |
| Cu67 | 1.76 | 1.12 −0.74 1.14 | 0.42 | 0.54 |
| Ta74 | 2.08 | −1.42 0.45 −1.45 | 0.10 | −0.02 |
| Na50 | 2.54 | 2.10 0.43 −1.37 | 0.07 | 0.00 |
| O40 | 2.62 | −2.62 −0.11 0.09 | 0.06 | 0.06 |
| Tl84 | 2.72 | −0.75 1.93 1.75 | 0.07 | 0.01 |
| O6 | 2.74 | 0.06 0.90 −2.58 | 0.11 | 0.05 |
| K54 | 2.97 | 0.38 −2.73 −1.12 | 0.10 | 0.00 |
| O22 | 3.09 | −1.51 −1.32 −2.34 | 0.02 | 0.01 |
| O47 | 3.10 | −1.54 −2.60 0.67 | 0.02 | 0.01 |
| O39 | 3.16 | −1.68 2.42 −1.14 | 0.04 | 0.01 |
| O25 | 3.26 | 2.32 −2.20 0.65 | 0.09 | 0.11 |
| O37 | 3.44 | −1.72 −0.40 2.96 | 0.02 | 0.00 |
| O9 | 3.50 | 2.32 −0.50 2.58 | 0.06 | 0.07 |

VASP's levels round the last filled one were these, in eV.

```
 spin component 1
 k-point     1 :       0.2300   -0.2300    0.2500
  band No.  band energies     occupation
    323       1.8615      1.00000
    324       1.9161      1.00000
    325       2.1765      1.00000
    326       2.3020      1.00000
    327       2.4841      1.00000
    328       2.7966      1.00000
    329       4.6050      0.00000
    330       5.7677      0.00000
    331       5.9443      0.00000
    332       5.9693      0.00000
    333       6.0177      0.00000
    334       6.0714      0.00000
 spin component 2
 k-point     1 :       0.2300   -0.2300    0.2500
  band No.  band energies     occupation
    321       1.8052      1.00000
    322       1.9062      1.00000
    323       2.2051      1.00000
    324       2.3066      1.00000
    325       2.4864      1.00000
    326       2.8027      1.00000
    327       3.4665      0.00000
    328       3.9345      0.00000
    329       4.6540      0.00000
    330       5.7815      0.00000
    331       5.9603      0.00000
    332       5.9866      0.00000
```

The mean potential at the atoms differs from the perfect cell's so that +0.012 eV is added to each, and the perfect cell's highest filled level, 2.835 eV, is taken away. The shares are from VASP's projections on the atoms.

| Spin | Band | Level (eV) | Filling | Atoms spanned | Largest shares |
|---|---|---|---|---|---|
| up | 328 | −0.03 | 1.00 | 2.3 | Cu68 65%, O48 10%, Tl82 5% |
| up | 329 | 1.78 | 0.00 | 10 | Tl81 16%, Tl83 15%, Tl84 14% |
| down | 326 | −0.02 | 1.00 | 2.3 | Cu68 65%, O48 10%, Tl82 5% |
| down | 327 | 0.64 | 0.00 | 3.6 | Cu67 48%, N1 18%, O25 9% |
| down | 328 | 1.11 | 0.00 | 3.7 | N1 45%, Cu67 23%, O40 7% |

VASP's potentials at the atoms were these, in eV.

```
       1 -67.9505       2 -75.0601       3 -75.2027       4 -75.0450       5 -75.0950
       6 -75.0139       7 -74.8609       8 -75.1023       9 -75.2778      10 -74.8010
      11 -75.1905      12 -75.0921      13 -75.4500      14 -75.6308      15 -75.1768
      16 -75.3090      17 -75.2349      18 -75.2608      19 -75.3453      20 -74.7307
      21 -75.1818      22 -75.1756      23 -74.9227      24 -75.1359      25 -75.0084
      26 -75.0015      27 -75.0070      28 -75.1114      29 -75.1393      30 -74.7653
      31 -74.8692      32 -75.1591      33 -75.2099      34 -74.7508      35 -75.1749
      36 -75.0951      37 -75.3341      38 -75.2405      39 -75.4218      40 -75.4681
      41 -75.2838      42 -75.3765      43 -74.6883      44 -75.0375      45 -75.0733
      46 -74.8296      47 -75.0383      48 -74.6654      49 -49.3095      50 -49.3413
      51 -12.3300      52 -12.1444      53 -12.3615      54 -12.2482      55 -48.1949
      56 -48.1712      57 -48.2275      58 -48.4555      59 -48.3623      60 -48.2872
      61 -48.0261      62 -48.0693      63 -48.2180      64 -48.3555      65 -48.2702
      66 -48.2993      67 -73.9656      68 -72.3206      69 -45.9278      70 -46.0114
      71 -45.8852      72 -46.1322      73 -45.9258      74 -46.0065      75 -45.8705
      76 -45.9546      77 -45.8430      78 -46.0387      79 -45.8927      80 -45.9253
      81 -91.7357      82 -91.5996      83 -91.6870      84 -91.5937
```

The point-charge model gives +0.098 eV for the images. Beyond 4.95 Å the 50 far atoms' potentials differ from the model's by +0.008 V, with a scatter of 0.055 V. So E_corr = 0.098 − (+1)(0.008) = +0.091 eV.

E_defect − E_perfect = −1443.7660 − (−1441.6957) = −2.070 eV.

With the second sampling of k the same atoms gave this.

```
   1 F= -.14437316E+04 E0= -.14437316E+04  d E =-.853391E-22  mag=     2.0000
```

There the difference is −1443.7316 − (−1441.6728) = −2.059 eV. The error bar is √(0.011² + 0.055² + 0.001²), which is rounded to 0.06 eV.

Against the pure elements, with E_F = 0, E_f = −2.070 + (0.091) + (−5.676) − (−8.919) + (+1)(2.291) = 3.55 ± 0.06 eV. It becomes 3.55 + (−1.63) − (0.00) = 1.93 eV when Ta-rich and 3.55 + (−1.63) − (0.00) = 1.93 eV when Ta-poor.

##### Charge +1, another start, started with one Tl oxidised by two

VASP printed this energy after each step of the relaxation, in eV, and then these last iterations.

```
   1 F= -.14356682E+04 E0= -.14356682E+04  d E =-.100290E-09
   1 F= -.14404677E+04 E0= -.14404677E+04  d E =-.144047E+04
   2 F= -.14420593E+04 E0= -.14420593E+04  d E =-.144206E+04
   3 F= -.14422246E+04 E0= -.14422246E+04  d E =-.144222E+04
   4 F= -.14426133E+04 E0= -.14426133E+04  d E =-.144261E+04
   5 F= -.14426081E+04 E0= -.14426081E+04  d E =-.144261E+04
   6 F= -.14428197E+04 E0= -.14428197E+04  d E =-.144282E+04
   7 F= -.14427950E+04 E0= -.14427950E+04  d E =-.144280E+04
   8 F= -.14428818E+04 E0= -.14428818E+04  d E =-.144288E+04
   9 F= -.14428779E+04 E0= -.14428778E+04  d E =-.144288E+04
  10 F= -.14429059E+04 E0= -.14429059E+04  d E =-.144291E+04
  11 F= -.14429016E+04 E0= -.14429015E+04  d E =-.144290E+04
  12 F= -.14429294E+04 E0= -.14429294E+04  d E =-.144293E+04
  13 F= -.14429320E+04 E0= -.14429317E+04  d E =-.144293E+04
  14 F= -.14429480E+04 E0= -.14429469E+04  d E =-.144295E+04
  15 F= -.14429419E+04 E0= -.14429384E+04  d E =-.144294E+04
  16 F= -.14429519E+04 E0= -.14429486E+04  d E =-.144295E+04
  17 F= -.14429548E+04 E0= -.14429521E+04  d E =-.144295E+04
  18 F= -.14429579E+04 E0= -.14429549E+04  d E =-.144296E+04
   1 F= -.14429567E+04 E0= -.14429534E+04  d E =-.652463E-02

       N       E                     dE             d eps       ncg     rms          rms(c)
...
DAV:   9    -0.144295433162E+04    0.31714E-02   -0.70612E-02   944   0.362E-01    0.119E+00
DAV:  10    -0.144295630133E+04   -0.19697E-02   -0.17063E-02   800   0.204E-01    0.147E-01
DAV:  11    -0.144295797899E+04   -0.16777E-02   -0.13847E-02   488   0.186E-01    0.137E+00
DAV:  12    -0.144295525779E+04    0.27212E-02   -0.18024E-02   744   0.163E-01    0.196E-01
DAV:  13    -0.144295681895E+04   -0.15612E-02   -0.13432E-03   656   0.119E-01    0.312E-01
DAV:  14    -0.144295668288E+04    0.13607E-03   -0.94292E-04   448   0.532E-02
   1 F= -.14429567E+04 E0= -.14429534E+04  d E =-.652463E-02

  free  energy   TOTEN  =     -1442.95668288 eV
  energy  without entropy=    -1442.95015825  energy(sigma->0) =    -1442.95342057
```

It started from the atoms of charge 0, with that cation's neighbours drawn in. In 20 steps F fell by 7.29 eV, E0 ended at −1442.9534 eV, and the largest force ended at 0.158 eV/Å. Its electrons are even in number, and this run had no unpaired spins. The relaxation and the second sampling of k took 64 min of wall time on 16 CPU cores.

Its atoms are N 1, O 2 to 48, Na 49 to 50, K 51 to 54, Ca 55 to 66, Cu 67 to 68, Ta 69 to 80 and Tl 81 to 84. These are the relaxed atoms nearest to the defect, and any others that moved far.

| Atom | From the defect (Å) | Offset x, y, z (Å) | Moved (Å) |
|---|---|---|---|
| N1 (the defect's) | 0.00 | 0.00 0.00 0.00 | 0.18 |
| Cu67 | 1.75 | 0.98 −0.45 1.38 | 0.08 |
| Ta74 | 1.97 | −1.34 0.35 −1.41 | 0.06 |
| Na50 | 2.53 | 2.14 0.30 −1.32 | 0.07 |
| O40 | 2.60 | −2.59 −0.22 0.13 | 0.06 |
| O6 | 2.70 | 0.11 0.80 −2.57 | 0.11 |
| Tl84 | 2.70 | −0.90 1.86 1.74 | 0.25 |
| K54 | 2.94 | 0.42 −2.73 −1.01 | 0.03 |
| O39 | 3.08 | −1.66 2.33 −1.14 | 0.07 |
| O22 | 3.11 | −1.49 −1.42 −2.33 | 0.04 |
| O47 | 3.20 | −1.56 −2.71 0.70 | 0.05 |
| O25 | 3.41 | 2.44 −2.30 0.62 | 0.02 |
| O37 | 3.47 | −1.68 −0.51 2.99 | 0.03 |
| O5 | 3.55 | 2.32 2.51 −0.96 | 0.01 |

VASP's levels round the last filled one were these, in eV.

```
 k-point     1 :       0.2300   -0.2300    0.2500
  band No.  band energies     occupation
    322       1.5444      2.00000
    323       1.8347      2.00000
    324       1.9828      2.00000
    325       2.1946      2.00000
    326       2.3887      2.00000
    327       2.6341      1.88483
    328       2.6787      0.11517
    329       4.5957      0.00000
    330       5.7754      0.00000
    331       5.9447      0.00000
    332       5.9835      0.00000
    333       6.0213      0.00000
```

The mean potential at the atoms differs from the perfect cell's so that +0.015 eV is added to each, and the perfect cell's highest filled level, 2.835 eV, is taken away. The shares are from VASP's projections on the atoms.

| Band | Level (eV) | Filling | Atoms spanned | Largest shares |
|---|---|---|---|---|
| 327 | −0.19 | 0.94 | 4.1 | Cu68 45%, O48 13%, N1 9% |
| 328 | −0.14 | 0.06 | 5.9 | N1 27%, Cu67 24%, Cu68 18% |

The orbital that holds the hole, or part of it, spans 5.9 atoms and lies near the valence band's edge, so the hole has gone to the band. Another start for this charge left no carrier in a band, and that one counts as the defect's own state. Its cell's energy is 0.81 eV lower than this.

##### Charge 0

VASP printed this energy after each step of the relaxation, in eV, and then these last iterations.

```
   1 F= -.14398650E+04 E0= -.14398650E+04  d E =-.561188E-13  mag=     1.0000
   1 F= -.14402045E+04 E0= -.14402045E+04  d E =-.144020E+04  mag=     1.0000
   2 F= -.14405004E+04 E0= -.14405004E+04  d E =-.144050E+04  mag=     1.0000
   3 F= -.14405352E+04 E0= -.14405352E+04  d E =-.144054E+04  mag=     1.0000
   4 F= -.14405825E+04 E0= -.14405825E+04  d E =-.144058E+04  mag=     1.0000
   5 F= -.14405825E+04 E0= -.14405825E+04  d E =-.144058E+04  mag=     1.0000
   6 F= -.14405912E+04 E0= -.14405912E+04  d E =-.144059E+04  mag=     1.0000
   7 F= -.14405910E+04 E0= -.14405910E+04  d E =-.144059E+04  mag=     1.0000
   8 F= -.14405925E+04 E0= -.14405925E+04  d E =-.144059E+04  mag=     1.0000
   9 F= -.14405919E+04 E0= -.14405919E+04  d E =-.144059E+04  mag=     1.0000
  10 F= -.14405917E+04 E0= -.14405917E+04  d E =-.144059E+04  mag=     1.0000
  11 F= -.14405927E+04 E0= -.14405927E+04  d E =-.144059E+04  mag=     1.0000
   1 F= -.14405929E+04 E0= -.14405929E+04  d E =-.348294E-56  mag=     1.0000

       N       E                     dE             d eps       ncg     rms          rms(c)
...
DAV:   2    -0.144060016987E+04    0.18249E-01   -0.90681E-02  1656   0.917E-01    0.557E-01
DAV:   3    -0.144059280950E+04    0.73604E-02   -0.38359E-02  1952   0.846E-01    0.289E-01
DAV:   4    -0.144059354462E+04   -0.73512E-03   -0.19913E-02  1872   0.964E-01    0.258E-01
DAV:   5    -0.144059296390E+04    0.58072E-03   -0.46458E-03  1624   0.537E-01    0.139E-01
DAV:   6    -0.144059289013E+04    0.73767E-04   -0.26158E-03  1536   0.178E-01    0.784E-02
DAV:   7    -0.144059285481E+04    0.35322E-04   -0.47816E-04   840   0.156E-01
   1 F= -.14405929E+04 E0= -.14405929E+04  d E =-.348294E-56  mag=     1.0000

  free  energy   TOTEN  =     -1440.59285481 eV
  energy  without entropy=    -1440.59285481  energy(sigma->0) =    -1440.59285481
```

It has 1 hole more than the nominal charges would give. It started from PET-MAD's structure, with the bonds round one or two ions bent to hold the extra charge, slightly shaken. In 13 steps F fell by 0.73 eV, E0 ended at −1440.5928 eV, and the largest force ended at 0.035 eV/Å. The cell's moment is 1.00 μB. The relaxation and the second sampling of k took 32 min of wall time on 16 CPU cores.

Its atoms are N 1, O 2 to 48, Na 49 to 50, K 51 to 54, Ca 55 to 66, Cu 67 to 68, Ta 69 to 80 and Tl 81 to 84. These are the relaxed atoms nearest to the defect, and any others that moved far or hold much spin, with the moments that VASP found in their spheres.

| Atom | From the defect (Å) | Offset x, y, z (Å) | Moved (Å) | Moment (μB) |
|---|---|---|---|---|
| N1 (the defect's) | 0.00 | 0.00 0.00 0.00 | 0.14 | 0.45 |
| Cu67 | 1.77 | 1.02 −0.43 1.38 | 0.02 | 0.21 |
| Ta74 | 1.96 | −1.34 0.38 −1.38 | 0.04 | −0.04 |
| Na50 | 2.49 | 2.11 0.33 −1.28 | 0.06 | 0.00 |
| O40 | 2.64 | −2.63 −0.18 0.13 | 0.03 | 0.06 |
| Tl84 | 2.67 | −0.82 1.85 1.74 | 0.15 | 0.00 |
| O6 | 2.72 | 0.07 0.85 −2.58 | 0.07 | 0.06 |
| K54 | 2.92 | 0.41 −2.71 −1.00 | 0.01 | 0.00 |
| O22 | 3.08 | −1.50 −1.38 −2.32 | 0.03 | 0.00 |
| O39 | 3.11 | −1.67 2.37 −1.11 | 0.05 | 0.00 |
| O47 | 3.17 | −1.55 −2.67 0.72 | 0.02 | 0.00 |
| O25 | 3.39 | 2.43 −2.29 0.64 | 0.02 | 0.00 |
| O37 | 3.49 | −1.71 −0.46 3.01 | 0.02 | 0.00 |
| O5 | 3.56 | 2.30 2.55 −0.94 | 0.01 | 0.00 |

VASP's levels round the last filled one were these, in eV.

```
 spin component 1
 k-point     1 :       0.2300   -0.2300    0.2500
  band No.  band energies     occupation
    323       2.1501      1.00000
    324       2.2579      1.00000
    325       2.4106      1.00000
    326       2.4592      1.00000
    327       2.5011      1.00000
    328       2.7891      1.00000
    329       4.6278      0.00000
    330       5.7658      0.00000
    331       5.9543      0.00000
    332       5.9858      0.00000
    333       6.0043      0.00000
    334       6.0645      0.00000
 spin component 2
 k-point     1 :       0.2300   -0.2300    0.2500
  band No.  band energies     occupation
    322       1.8852      1.00000
    323       2.2606      1.00000
    324       2.4425      1.00000
    325       2.5173      1.00000
    326       2.7095      1.00000
    327       2.8086      1.00000
    328       3.8370      0.00000
    329       4.6494      0.00000
    330       5.7683      0.00000
    331       5.9610      0.00000
    332       5.9884      0.00000
    333       6.0120      0.00000
```

The mean potential at the atoms differs from the perfect cell's so that 0.000 eV is added to each, and the perfect cell's highest filled level, 2.835 eV, is taken away. The shares are from VASP's projections on the atoms.

| Spin | Band | Level (eV) | Filling | Atoms spanned | Largest shares |
|---|---|---|---|---|---|
| up | 328 | −0.05 | 1.00 | 2.5 | Cu68 62%, O48 10%, Tl82 4% |
| up | 329 | 1.79 | 0.00 | 11.3 | Tl83 14%, Tl81 14%, Tl82 14% |
| down | 327 | −0.03 | 1.00 | 3.2 | Cu68 54%, Cu67 8%, O48 8% |
| down | 328 | 1.00 | 0.00 | 4.1 | N1 37%, Cu67 29%, O6 8% |

E_defect − E_perfect = −1440.5928 − (−1441.6957) = 1.103 eV.

With the second sampling of k the same atoms gave this.

```
   1 F= -.14405704E+04 E0= -.14405704E+04  d E =-.155434E-14  mag=     1.0000
```

There the difference is −1440.5704 − (−1441.6728) = 1.102 eV. The error bar is √(0.001² + 0.000²), which is rounded to 0.01 eV.

Against the pure elements, with E_F = 0, E_f = 1.103 + (−5.676) − (−8.919) = 4.35 ± 0.01 eV. It becomes 4.35 + (−1.63) − (0.00) = 2.72 eV when Ta-rich and 4.35 + (−1.63) − (0.00) = 2.72 eV when Ta-poor.

##### Charge −1

VASP printed this energy after each step of the relaxation, in eV, and then these last iterations.

```
   1 F= -.14367887E+04 E0= -.14367887E+04  d E =-.265364E-24
   1 F= -.14367552E+04 E0= -.14367552E+04  d E =-.143676E+04
   2 F= -.14372259E+04 E0= -.14372259E+04  d E =-.143723E+04
   3 F= -.14372244E+04 E0= -.14372244E+04  d E =-.143722E+04
   4 F= -.14372700E+04 E0= -.14372700E+04  d E =-.143727E+04
   5 F= -.14372685E+04 E0= -.14372685E+04  d E =-.143727E+04
   6 F= -.14372726E+04 E0= -.14372726E+04  d E =-.143727E+04
   7 F= -.14372725E+04 E0= -.14372725E+04  d E =-.143727E+04
   8 F= -.14372728E+04 E0= -.14372728E+04  d E =-.143727E+04
   9 F= -.14372711E+04 E0= -.14372711E+04  d E =-.143727E+04
  10 F= -.14372727E+04 E0= -.14372727E+04  d E =-.143727E+04
   1 F= -.14372724E+04 E0= -.14372724E+04  d E =-.518714E-25

       N       E                     dE             d eps       ncg     rms          rms(c)
...
DAV:   3    -0.143728737443E+04    0.35841E-01   -0.30297E-01   968   0.362E+00    0.931E-01
DAV:   4    -0.143727180332E+04    0.15571E-01   -0.15071E-01  1008   0.199E+00    0.375E-01
DAV:   5    -0.143727377058E+04   -0.19673E-02   -0.40455E-02   872   0.620E-01    0.354E-01
DAV:   6    -0.143727279567E+04    0.97491E-03   -0.10813E-02   984   0.477E-01    0.209E-01
DAV:   7    -0.143727251093E+04    0.28475E-03   -0.60861E-03   856   0.316E-01    0.102E-01
DAV:   8    -0.143727238776E+04    0.12317E-03   -0.65809E-04   464   0.119E-01
   1 F= -.14372724E+04 E0= -.14372724E+04  d E =-.518714E-25

  free  energy   TOTEN  =     -1437.27238776 eV
  energy  without entropy=    -1437.27238776  energy(sigma->0) =    -1437.27238776
```

At this charge every ion could keep its nominal one. It started from the perfect crystal's positions, slightly shaken. In 12 steps F fell by 0.48 eV, E0 ended at −1437.2724 eV, and the largest force ended at 0.032 eV/Å. Its electrons are even in number, and this run had no unpaired spins. The relaxation and the second sampling of k took 21 min of wall time on 16 CPU cores.

Its atoms are N 1, O 2 to 48, Na 49 to 50, K 51 to 54, Ca 55 to 66, Cu 67 to 68, Ta 69 to 80 and Tl 81 to 84. These are the relaxed atoms nearest to the defect, and any others that moved far.

| Atom | From the defect (Å) | Offset x, y, z (Å) | Moved (Å) |
|---|---|---|---|
| N1 (the defect's) | 0.00 | 0.00 0.00 0.00 | 0.13 |
| Cu67 | 1.80 | 1.05 −0.44 1.39 | 0.07 |
| Ta74 | 1.85 | −1.28 0.33 −1.28 | 0.10 |
| Na50 | 2.41 | 2.00 0.30 −1.30 | 0.01 |
| Tl84 | 2.55 | −0.77 1.71 1.73 | 0.13 |
| O6 | 2.80 | −0.02 0.84 −2.67 | 0.05 |
| O40 | 2.80 | −2.79 −0.21 0.15 | 0.08 |
| K54 | 2.93 | 0.36 −2.74 −0.97 | 0.02 |
| O39 | 3.08 | −1.71 2.34 −1.05 | 0.03 |
| O22 | 3.08 | −1.54 −1.41 −2.27 | 0.02 |
| O47 | 3.22 | −1.61 −2.69 0.73 | 0.02 |
| O25 | 3.39 | 2.38 −2.33 0.66 | 0.02 |
| O5 | 3.50 | 2.26 2.51 −0.93 | 0.02 |
| O37 | 3.55 | −1.79 −0.49 3.03 | 0.03 |

VASP's levels round the last filled one were these, in eV.

```
 k-point     1 :       0.2300   -0.2300    0.2500
  band No.  band energies     occupation
    323       2.2492      2.00000
    324       2.4465      2.00000
    325       2.6674      2.00000
    326       2.8290      2.00000
    327       2.8569      2.00000
    328       3.0683      2.00000
    329       4.6677      0.00000
    330       5.7611      0.00000
    331       5.9361      0.00000
    332       5.9617      0.00000
    333       6.0008      0.00000
    334       6.0458      0.00000
```

The mean potential at the atoms differs from the perfect cell's so that −0.009 eV is added to each, and the perfect cell's highest filled level, 2.835 eV, is taken away. The shares are from VASP's projections on the atoms.

| Band | Level (eV) | Filling | Atoms spanned | Largest shares |
|---|---|---|---|---|
| 328 | 0.22 | 1.00 | 3.9 | Cu67 43%, N1 24%, O6 7% |
| 329 | 1.82 | 0.00 | 11.8 | Tl82 14%, Tl81 13%, Tl83 13% |

VASP's potentials at the atoms were these, in eV.

```
       1 -66.5540       2 -75.1140       3 -74.8455       4 -75.0841       5 -75.1963
       6 -74.5083       7 -74.9415       8 -75.1973       9 -75.2367      10 -74.8253
      11 -75.2698      12 -75.1247      13 -75.5647      14 -75.3938      15 -75.2510
      16 -75.4248      17 -75.3132      18 -75.3468      19 -75.4057      20 -74.6866
      21 -75.1219      22 -74.9308      23 -74.8483      24 -75.0804      25 -74.7435
      26 -75.1074      27 -75.1249      28 -74.9949      29 -75.1758      30 -74.8536
      31 -74.8415      32 -75.0728      33 -75.2721      34 -74.8532      35 -75.1961
      36 -75.1137      37 -75.3654      38 -75.1948      39 -75.3474      40 -75.1714
      41 -75.3372      42 -75.2773      43 -74.7732      44 -75.1272      45 -75.2085
      46 -74.9544      47 -75.1025      48 -74.6844      49 -49.2963      50 -49.2195
      51 -12.4113      52 -12.2928      53 -12.4206      54 -12.2423      55 -48.0618
      56 -48.1723      57 -48.3271      58 -48.4612      59 -48.3317      60 -48.3857
      61 -48.1459      62 -48.1508      63 -48.3057      64 -48.5017      65 -48.3885
      66 -48.3322      67 -72.3552      68 -72.3375      69 -45.8165      70 -46.0478
      71 -45.9057      72 -46.0809      73 -45.9747      74 -45.1280      75 -45.9704
      76 -45.9940      77 -45.9289      78 -46.0630      79 -45.9964      80 -46.0535
      81 -91.7782      82 -91.7234      83 -91.7540      84 -91.3713
```

The point-charge model gives +0.098 eV for the images. Beyond 4.95 Å the 50 far atoms' potentials differ from the model's by −0.013 V, with a scatter of 0.038 V. So E_corr = 0.098 − (−1)(−0.013) = +0.085 eV.

E_defect − E_perfect = −1437.2724 − (−1441.6957) = 4.423 eV.

With the second sampling of k the same atoms gave this.

```
   1 F= -.14372508E+04 E0= -.14372508E+04  d E =-.168935E-11
```

There the difference is −1437.2508 − (−1441.6728) = 4.422 eV. The error bar is √(0.001² + 0.038² + 0.001²), which is rounded to 0.04 eV.

Against the pure elements, with E_F = 0, E_f = 4.423 + (0.085) + (−5.676) − (−8.919) + (−1)(2.291) = 5.46 ± 0.04 eV. It becomes 5.46 + (−1.63) − (0.00) = 3.83 eV when Ta-rich and 5.46 + (−1.63) − (0.00) = 3.84 eV when Ta-poor.

##### Its transition levels

Its lowest states cross where E_F = (4.35 − (3.55))/1 = 0.79 eV, from +1 to 0 and E_F = (5.46 − (4.35))/1 = 1.11 eV, from 0 to −1.

#### The H interstitial, from void 5

##### Charge +1

VASP printed this energy after each step of the relaxation, in eV, and then these last iterations.

```
   1 F= -.14468299E+04 E0= -.14468299E+04  d E =-.747872E-13
   1 F= -.14470908E+04 E0= -.14470908E+04  d E =-.144709E+04
   2 F= -.14473479E+04 E0= -.14473479E+04  d E =-.144735E+04
   3 F= -.14474534E+04 E0= -.14474534E+04  d E =-.144745E+04
   4 F= -.14475438E+04 E0= -.14475438E+04  d E =-.144754E+04
   5 F= -.14475827E+04 E0= -.14475827E+04  d E =-.144758E+04
   6 F= -.14476035E+04 E0= -.14476035E+04  d E =-.144760E+04
   7 F= -.14476188E+04 E0= -.14476188E+04  d E =-.144762E+04
   8 F= -.14476289E+04 E0= -.14476289E+04  d E =-.144763E+04
   9 F= -.14476363E+04 E0= -.14476363E+04  d E =-.144764E+04
  10 F= -.14476403E+04 E0= -.14476403E+04  d E =-.144764E+04
  11 F= -.14476454E+04 E0= -.14476454E+04  d E =-.144765E+04
  12 F= -.14476461E+04 E0= -.14476461E+04  d E =-.144765E+04
  13 F= -.14476495E+04 E0= -.14476495E+04  d E =-.144765E+04
  14 F= -.14476502E+04 E0= -.14476502E+04  d E =-.144765E+04
  15 F= -.14476514E+04 E0= -.14476514E+04  d E =-.144765E+04
  16 F= -.14476516E+04 E0= -.14476516E+04  d E =-.144765E+04
  17 F= -.14476535E+04 E0= -.14476535E+04  d E =-.144765E+04
  18 F= -.14476569E+04 E0= -.14476569E+04  d E =-.144766E+04
  19 F= -.14476685E+04 E0= -.14476685E+04  d E =-.144767E+04
  20 F= -.14476824E+04 E0= -.14476824E+04  d E =-.144768E+04
  21 F= -.14477002E+04 E0= -.14477002E+04  d E =-.144770E+04
  22 F= -.14477028E+04 E0= -.14477028E+04  d E =-.144770E+04
  23 F= -.14477382E+04 E0= -.14477382E+04  d E =-.144774E+04
  24 F= -.14478094E+04 E0= -.14478094E+04  d E =-.144781E+04
  25 F= -.14480158E+04 E0= -.14480158E+04  d E =-.144802E+04
  26 F= -.14481574E+04 E0= -.14481574E+04  d E =-.144816E+04
  27 F= -.14481943E+04 E0= -.14481943E+04  d E =-.144819E+04
  28 F= -.14484461E+04 E0= -.14484461E+04  d E =-.144845E+04
  29 F= -.14485838E+04 E0= -.14485838E+04  d E =-.144858E+04
  30 F= -.14487520E+04 E0= -.14487520E+04  d E =-.144875E+04
  31 F= -.14487786E+04 E0= -.14487786E+04  d E =-.144878E+04
  32 F= -.14488912E+04 E0= -.14488912E+04  d E =-.144889E+04
  33 F= -.14489357E+04 E0= -.14489357E+04  d E =-.144894E+04
  34 F= -.14489761E+04 E0= -.14489761E+04  d E =-.144898E+04
  35 F= -.14489966E+04 E0= -.14489966E+04  d E =-.144900E+04
  36 F= -.14490105E+04 E0= -.14490105E+04  d E =-.144901E+04
  37 F= -.14490204E+04 E0= -.14490204E+04  d E =-.144902E+04
  38 F= -.14490301E+04 E0= -.14490301E+04  d E =-.144903E+04
  39 F= -.14490417E+04 E0= -.14490417E+04  d E =-.144904E+04
  40 F= -.14490544E+04 E0= -.14490544E+04  d E =-.144905E+04
  41 F= -.14490665E+04 E0= -.14490665E+04  d E =-.144907E+04
  42 F= -.14490716E+04 E0= -.14490716E+04  d E =-.144907E+04
  43 F= -.14490758E+04 E0= -.14490758E+04  d E =-.144908E+04
  44 F= -.14490773E+04 E0= -.14490773E+04  d E =-.144908E+04
   1 F= -.14490784E+04 E0= -.14490784E+04  d E =-.370533E-32

       N       E                     dE             d eps       ncg     rms          rms(c)
...
DAV:   4    -0.144908266101E+04   -0.56253E-02   -0.13023E-01   944   0.176E+00    0.621E-01
DAV:   5    -0.144907932871E+04    0.33323E-02   -0.28922E-02   984   0.108E+00    0.390E-01
DAV:   6    -0.144907890536E+04    0.42335E-03   -0.23472E-02   856   0.391E-01    0.192E-01
DAV:   7    -0.144907856335E+04    0.34201E-03   -0.36196E-03   848   0.286E-01    0.127E-01
DAV:   8    -0.144907840875E+04    0.15460E-03   -0.23943E-03   696   0.238E-01    0.645E-02
DAV:   9    -0.144907839532E+04    0.13430E-04   -0.64472E-04   472   0.144E-01
   1 F= -.14490784E+04 E0= -.14490784E+04  d E =-.370533E-32

  free  energy   TOTEN  =     -1449.07839532 eV
  energy  without entropy=    -1449.07839532  energy(sigma->0) =    -1449.07839532
```

At this charge every ion could keep its nominal one. It started from PET-MAD's structure, slightly shaken. In 46 steps F fell by 2.25 eV, E0 ended at −1449.0784 eV, and the largest force ended at 0.111 eV/Å. Its electrons are even in number, and this run had no unpaired spins. The relaxation and the second sampling of k took 57 min of wall time on 16 CPU cores.

Its atoms are H 1, O 2 to 49, Na 50 to 51, K 52 to 55, Ca 56 to 67, Cu 68 to 69, Ta 70 to 81 and Tl 82 to 85. These are the relaxed atoms nearest to the defect, and any others that moved far.

| Atom | From the defect (Å) | Offset x, y, z (Å) | Moved (Å) |
|---|---|---|---|
| H1 (the defect's) | 0.00 | 0.00 0.00 0.00 |  |
| O14 | 0.99 | −0.90 0.24 0.31 | 0.18 |
| Cu69 | 2.22 | 1.76 0.38 −1.30 | 0.06 |
| O7 | 2.54 | 0.70 −0.15 2.44 | 0.01 |
| Ta71 | 2.67 | −0.67 1.20 2.29 | 0.12 |
| Ta73 | 2.69 | −2.37 −0.71 −1.06 | 0.18 |
| O10 | 2.78 | 0.69 −2.69 0.23 | 0.12 |
| O24 | 2.83 | −0.90 −1.86 −1.94 | 0.05 |
| Ca56 | 2.84 | −0.78 −1.95 1.92 | 0.04 |
| O13 | 2.91 | 0.70 0.76 −2.72 | 0.04 |
| Tl83 | 2.93 | −0.03 2.80 −0.85 | 0.19 |
| O33 | 3.03 | 3.02 0.26 0.04 | 0.03 |
| O11 | 3.12 | 0.67 2.45 1.81 | 0.03 |
| O4 | 3.23 | −2.22 −2.34 0.10 | 0.05 |

VASP's levels round the last filled one were these, in eV.

```
 k-point     1 :       0.2300   -0.2300    0.2500
  band No.  band energies     occupation
    323       2.1797      2.00000
    324       2.2227      2.00000
    325       2.3345      2.00000
    326       2.3849      2.00000
    327       2.5414      2.00000
    328       2.7202      2.00000
    329       4.5759      0.00000
    330       5.7697      0.00000
    331       5.9592      0.00000
    332       5.9803      0.00000
    333       6.0112      0.00000
    334       6.0634      0.00000
```

The mean potential at the atoms differs from the perfect cell's so that −0.002 eV is added to each, and the perfect cell's highest filled level, 2.835 eV, is taken away. The shares are from VASP's projections on the atoms.

| Band | Level (eV) | Filling | Atoms spanned | Largest shares |
|---|---|---|---|---|
| 328 | −0.12 | 1.00 | 3.4 | Cu69 51%, Cu68 15%, O49 9% |
| 329 | 1.74 | 0.00 | 11.1 | Tl82 14%, Tl83 14%, Tl84 14% |

VASP's potentials at the atoms were these, in eV.

```
       1 -38.9522       2 -75.1653       3 -74.9920       4 -75.0206       5 -75.0949
       6 -74.7184       7 -74.9365       8 -75.1100       9 -75.5057      10 -74.8083
      11 -75.2116      12 -75.0853      13 -75.5174      14 -76.7112      15 -75.2259
      16 -75.3310      17 -75.2674      18 -75.2262      19 -75.3861      20 -74.6969
      21 -75.5293      22 -75.0998      23 -74.8608      24 -75.0628      25 -75.2299
      26 -75.0117      27 -75.0612      28 -75.0153      29 -75.2591      30 -74.7594
      31 -74.8180      32 -75.1028      33 -75.2291      34 -74.7731      35 -75.1496
      36 -75.0737      37 -75.4349      38 -75.3132      39 -75.1897      40 -75.3674
      41 -75.2111      42 -75.3263      43 -75.3106      44 -74.7058      45 -75.0235
      46 -75.0685      47 -74.8438      48 -75.0648      49 -74.6326      50 -49.2493
      51 -49.1965      52 -12.3451      53 -12.1412      54 -12.2766      55 -12.1270
      56 -48.0877      57 -48.1158      58 -48.2601      59 -48.3861      60 -48.2620
      61 -48.2780      62 -48.0391      63 -48.0463      64 -48.2207      65 -48.3697
      66 -48.2802      67 -48.2627      68 -72.4167      69 -72.5026      70 -45.8610
      71 -46.1285      72 -45.8539      73 -46.0818      74 -45.9710      75 -45.9329
      76 -45.9001      77 -45.9193      78 -45.8606      79 -46.0046      80 -45.8907
      81 -45.9641      82 -91.6857      83 -91.6751      84 -91.6929      85 -91.5986
```

The point-charge model gives +0.098 eV for the images. Beyond 4.95 Å the 47 far atoms' potentials differ from the model's by −0.012 V, with a scatter of 0.041 V. So E_corr = 0.098 − (+1)(−0.012) = +0.110 eV.

E_defect − E_perfect = −1449.0784 − (−1441.6957) = −7.383 eV.

With the second sampling of k the same atoms gave this.

```
   1 F= -.14490504E+04 E0= -.14490504E+04  d E =-.832204E-14
```

There the difference is −1449.0504 − (−1441.6728) = −7.378 eV. The error bar is √(0.005² + 0.041² + 0.007²), which is rounded to 0.04 eV.

Against the pure elements, with E_F = 0, E_f = −7.383 + (0.110) − (−3.410) + (+1)(2.291) = −1.57 ± 0.04 eV. It becomes −1.57 − (−0.81) = −0.76 eV when Ta-rich and −1.57 − (−0.81) = −0.76 eV when Ta-poor.

##### Charge 0

VASP printed this energy after each step of the relaxation, in eV, and then these last iterations.

```
   1 F= -.14439118E+04 E0= -.14439118E+04  d E =-.298933E-19  mag=     1.0006
   1 F= -.14439665E+04 E0= -.14439665E+04  d E =-.144397E+04  mag=     1.0000
   2 F= -.14440610E+04 E0= -.14440610E+04  d E =-.144406E+04  mag=     1.0000
   3 F= -.14440746E+04 E0= -.14440746E+04  d E =-.144407E+04  mag=     1.0000
   4 F= -.14441022E+04 E0= -.14441022E+04  d E =-.144410E+04  mag=     1.0000
   5 F= -.14441102E+04 E0= -.14441102E+04  d E =-.144411E+04  mag=     1.0000
   6 F= -.14441186E+04 E0= -.14441186E+04  d E =-.144412E+04  mag=     1.0000
   7 F= -.14441199E+04 E0= -.14441199E+04  d E =-.144412E+04  mag=     1.0000
   8 F= -.14441211E+04 E0= -.14441211E+04  d E =-.144412E+04  mag=     1.0000
   1 F= -.14441212E+04 E0= -.14441212E+04  d E =-.194324E-34  mag=     1.0000

       N       E                     dE             d eps       ncg     rms          rms(c)
...
DAV:   3    -0.144412787715E+04    0.15768E-01   -0.10237E-01  1920   0.277E+00    0.683E-01
DAV:   4    -0.144412193859E+04    0.59386E-02   -0.82426E-02  2152   0.204E+00    0.333E-01
DAV:   5    -0.144412195210E+04   -0.13506E-04   -0.19673E-02  1920   0.534E-01    0.263E-01
DAV:   6    -0.144412141594E+04    0.53615E-03   -0.12389E-02  1768   0.312E-01    0.126E-01
DAV:   7    -0.144412130394E+04    0.11200E-03   -0.17463E-03  1304   0.223E-01    0.937E-02
DAV:   8    -0.144412119182E+04    0.11213E-03   -0.12493E-03  1248   0.186E-01
   1 F= -.14441212E+04 E0= -.14441212E+04  d E =-.194324E-34  mag=     1.0000

  free  energy   TOTEN  =     -1444.12119182 eV
  energy  without entropy=    -1444.12119182  energy(sigma->0) =    -1444.12119182
```

It has 1 electron more than the nominal charges would give. It started from PET-MAD's structure, with the bonds round one or two ions bent to hold the extra charge, slightly shaken. In 10 steps F fell by 0.21 eV, E0 ended at −1444.1212 eV, and the largest force ended at 0.025 eV/Å. The cell's moment is 1.00 μB. The relaxation and the second sampling of k took 31 min of wall time on 16 CPU cores.

Its atoms are H 1, O 2 to 49, Na 50 to 51, K 52 to 55, Ca 56 to 67, Cu 68 to 69, Ta 70 to 81 and Tl 82 to 85. These are the relaxed atoms nearest to the defect, and any others that moved far or hold much spin, with the moments that VASP found in their spheres.

| Atom | From the defect (Å) | Offset x, y, z (Å) | Moved (Å) | Moment (μB) |
|---|---|---|---|---|
| H1 (the defect's) | 0.00 | 0.00 0.00 0.00 |  | 0.05 |
| Cu69 | 1.60 | 0.26 −1.51 −0.47 | 0.15 | 0.43 |
| Tl83 | 2.10 | −1.88 0.92 −0.02 | 0.33 | 0.04 |
| Tl84 | 2.34 | 2.06 1.10 −0.18 | 0.12 | 0.02 |
| O33 | 2.39 | 1.52 −1.60 0.93 | 0.11 | 0.08 |
| O13 | 2.41 | −0.80 −1.13 −1.97 | 0.13 | 0.04 |
| O11 | 2.86 | −0.91 0.68 2.63 | 0.02 | 0.00 |
| Ca65 | 3.11 | 1.07 −0.48 2.89 | 0.01 | 0.00 |
| O14 | 3.21 | −2.58 −1.46 1.21 | 0.04 | 0.00 |
| Na50 | 3.39 | 1.19 −0.64 −3.11 | 0.01 | 0.00 |
| O29 | 3.45 | 1.43 1.57 −2.72 | 0.02 | 0.00 |
| O49 | 3.65 | 1.45 −3.15 −1.11 | 0.14 | 0.05 |
| O41 | 3.79 | 3.19 −1.16 −1.68 | 0.03 | 0.00 |
| Ta71 | 3.79 | −2.24 −0.61 3.00 | 0.01 | 0.00 |

VASP's levels round the last filled one were these, in eV.

```
 spin component 1
 k-point     1 :       0.2300   -0.2300    0.2500
  band No.  band energies     occupation
    324       1.8783      1.00000
    325       1.9741      1.00000
    326       2.3383      1.00000
    327       2.5104      1.00000
    328       2.7776      1.00000
    329       3.2615      1.00000
    330       5.1255      0.00000
    331       5.8621      0.00000
    332       5.9385      0.00000
    333       5.9784      0.00000
    334       6.0297      0.00000
    335       6.0547      0.00000
 spin component 2
 k-point     1 :       0.2300   -0.2300    0.2500
  band No.  band energies     occupation
    323       1.8978      1.00000
    324       1.9605      1.00000
    325       2.1307      1.00000
    326       2.3496      1.00000
    327       2.5317      1.00000
    328       2.8878      1.00000
    329       4.1659      0.00000
    330       5.2888      0.00000
    331       5.8792      0.00000
    332       5.9414      0.00000
    333       5.9869      0.00000
    334       6.0362      0.00000
```

The mean potential at the atoms differs from the perfect cell's so that 0.000 eV is added to each, and the perfect cell's highest filled level, 2.835 eV, is taken away. The shares are from VASP's projections on the atoms.

| Spin | Band | Level (eV) | Filling | Atoms spanned | Largest shares |
|---|---|---|---|---|---|
| up | 329 | 0.43 | 1.00 | 8.3 | Cu69 28%, Cu68 12%, O33 8% |
| up | 330 | 2.29 | 0.00 | 12.2 | Tl85 17%, Tl82 16%, Tl84 10% |
| down | 328 | 0.05 | 1.00 | 2.2 | Cu68 66%, O25 10%, Tl85 5% |
| down | 329 | 1.33 | 0.00 | 4.2 | Cu69 47%, O33 6%, Tl83 6% |

E_defect − E_perfect = −1444.1212 − (−1441.6957) = −2.425 eV.

With the second sampling of k the same atoms gave this.

```
   1 F= -.14441777E+04 E0= -.14441777E+04  d E =-.259206E-15  mag=     1.0000
```

There the difference is −1444.1777 − (−1441.6728) = −2.505 eV. The error bar is √(0.079² + 0.001²), which is rounded to 0.08 eV.

Against the pure elements, with E_F = 0, E_f = −2.425 − (−3.410) = 0.98 ± 0.08 eV. It becomes 0.98 − (−0.81) = 1.79 eV when Ta-rich and 0.98 − (−0.81) = 1.79 eV when Ta-poor.

##### Charge −1

VASP printed this energy after each step of the relaxation, in eV, and then these last iterations.

```
   1 F= -.14399701E+04 E0= -.14399701E+04  d E =-.201581E-21
   1 F= -.14399963E+04 E0= -.14399963E+04  d E =-.144000E+04
   2 F= -.14401895E+04 E0= -.14401895E+04  d E =-.144019E+04
   3 F= -.14402000E+04 E0= -.14402000E+04  d E =-.144020E+04
   4 F= -.14402223E+04 E0= -.14402223E+04  d E =-.144022E+04
   5 F= -.14402243E+04 E0= -.14402243E+04  d E =-.144022E+04
   6 F= -.14402306E+04 E0= -.14402306E+04  d E =-.144023E+04
   7 F= -.14402318E+04 E0= -.14402318E+04  d E =-.144023E+04
   8 F= -.14402347E+04 E0= -.14402347E+04  d E =-.144023E+04
   9 F= -.14402339E+04 E0= -.14402339E+04  d E =-.144023E+04
  10 F= -.14402328E+04 E0= -.14402328E+04  d E =-.144023E+04
  11 F= -.14402331E+04 E0= -.14402331E+04  d E =-.144023E+04
  12 F= -.14402357E+04 E0= -.14402357E+04  d E =-.144024E+04
  13 F= -.14401966E+04 E0= -.14401966E+04  d E =-.144020E+04
   1 F= -.14402357E+04 E0= -.14402357E+04  d E =-.389015E-42

       N       E                     dE             d eps       ncg     rms          rms(c)
...
DAV:   8    -0.144024308859E+04   -0.30384E-02   -0.38782E-01   944   0.214E+00    0.849E-01
DAV:   9    -0.144023691230E+04    0.61763E-02   -0.62036E-02  1056   0.127E+00    0.496E-01
DAV:  10    -0.144023578931E+04    0.11230E-02   -0.42320E-02  1000   0.559E-01    0.216E-01
DAV:  11    -0.144023562890E+04    0.16041E-03   -0.66668E-03   896   0.254E-01    0.138E-01
DAV:  12    -0.144023565948E+04   -0.30587E-04   -0.28678E-03   816   0.128E-01    0.718E-02
DAV:  13    -0.144023565106E+04    0.84286E-05   -0.42627E-04   432   0.126E-01
   1 F= -.14402357E+04 E0= -.14402357E+04  d E =-.389015E-42

  free  energy   TOTEN  =     -1440.23565106 eV
  energy  without entropy=    -1440.23565106  energy(sigma->0) =    -1440.23565106
```

It has 2 electrons more than the nominal charges would give. It started from PET-MAD's structure, slightly shaken. In 15 steps F fell by 0.27 eV, E0 ended at −1440.2357 eV, and the largest force ended at 0.050 eV/Å. Its electrons are even in number, and this run had no unpaired spins. The relaxation and the second sampling of k took 19 min of wall time on 16 CPU cores.

Its atoms are H 1, O 2 to 49, Na 50 to 51, K 52 to 55, Ca 56 to 67, Cu 68 to 69, Ta 70 to 81 and Tl 82 to 85. These are the relaxed atoms nearest to the defect, and any others that moved far.

| Atom | From the defect (Å) | Offset x, y, z (Å) | Moved (Å) |
|---|---|---|---|
| H1 (the defect's) | 0.00 | 0.00 0.00 0.00 |  |
| Cu69 | 1.67 | −0.01 −1.63 −0.35 | 0.54 |
| Tl83 | 2.12 | −2.10 0.30 −0.09 | 0.48 |
| Tl84 | 2.16 | 2.11 0.37 −0.23 | 0.27 |
| O33 | 2.79 | 1.35 −2.31 0.80 | 0.04 |
| O11 | 2.80 | −1.01 −0.04 2.61 | 0.07 |
| O13 | 2.80 | −0.93 −1.74 −1.99 | 0.02 |
| O32 | 3.19 | 1.27 2.45 1.59 | 0.02 |
| Ca65 | 3.19 | 0.97 −1.21 2.79 | 0.03 |
| O12 | 3.23 | −0.95 2.89 −1.08 | 0.02 |
| O29 | 3.23 | 1.34 0.83 −2.82 | 0.02 |
| Na50 | 3.58 | 1.08 −1.38 −3.12 | 0.06 |
| Ca66 | 3.59 | −0.71 2.22 2.72 | 0.01 |
| O14 | 3.65 | −2.69 −2.20 1.14 | 0.04 |

VASP's levels round the last filled one were these, in eV.

```
 k-point     1 :       0.2300   -0.2300    0.2500
  band No.  band energies     occupation
    324       2.4404      2.00000
    325       2.5262      2.00000
    326       2.5767      2.00000
    327       2.6603      2.00000
    328       2.9379      2.00000
    329       3.6129      2.00000
    330       5.3103      0.00000
    331       5.9118      0.00000
    332       5.9485      0.00000
    333       5.9715      0.00000
    334       6.0045      0.00000
    335       6.0677      0.00000
```

The mean potential at the atoms differs from the perfect cell's so that −0.009 eV is added to each, and the perfect cell's highest filled level, 2.835 eV, is taken away. The shares are from VASP's projections on the atoms.

| Band | Level (eV) | Filling | Atoms spanned | Largest shares |
|---|---|---|---|---|
| 329 | 0.77 | 1.00 | 3 | Cu69 57%, H1 5%, Cu68 5% |
| 330 | 2.47 | 0.00 | 12.4 | Tl82 16%, Tl85 15%, Tl83 10% |

VASP's potentials at the atoms were these, in eV.

```
       1 -34.6922       2 -75.1293       3 -75.1346       4 -75.0532       5 -75.1681
       6 -74.7534       7 -74.9062       8 -75.1752       9 -75.2504      10 -74.8273
      11 -75.1813      12 -75.1132      13 -75.3060      14 -75.3296      15 -75.2366
      16 -75.4087      17 -75.2474      18 -75.3172      19 -75.3727      20 -74.7806
      21 -75.1220      22 -75.1879      23 -74.9305      24 -75.0906      25 -74.6423
      26 -75.0884      27 -75.0437      28 -75.0633      29 -75.1496      30 -74.7430
      31 -74.8962      32 -75.1845      33 -75.2187      34 -74.8346      35 -75.2363
      36 -75.1266      37 -75.5149      38 -75.2352      39 -75.2411      40 -75.4261
      41 -75.2397      42 -75.3544      43 -75.3970      44 -74.7385      45 -75.0536
      46 -75.1643      47 -74.8951      48 -75.0266      49 -74.6298      50 -49.3240
      51 -49.3490      52 -12.4599      53 -12.2404      54 -12.4323      55 -12.3109
      56 -48.1507      57 -48.1747      58 -48.3169      59 -48.4861      60 -48.3808
      61 -48.3410      62 -48.1455      63 -48.1208      64 -48.3187      65 -48.5321
      66 -48.3775      67 -48.3277      68 -72.1278      69 -71.9858      70 -45.9652
      71 -46.0008      72 -45.9215      73 -46.0814      74 -45.9916      75 -46.0057
      76 -45.9375      77 -46.0003      78 -45.8932      79 -45.9631      80 -45.9993
      81 -45.9033      82 -91.7071      83 -91.3841      84 -91.4294      85 -91.5757
```

The point-charge model gives +0.098 eV for the images. Beyond 4.95 Å the 49 far atoms' potentials differ from the model's by −0.024 V, with a scatter of 0.049 V. So E_corr = 0.098 − (−1)(−0.024) = +0.074 eV.

E_defect − E_perfect = −1440.2357 − (−1441.6957) = 1.460 eV.

With the second sampling of k the same atoms gave this.

```
   1 F= -.14404149E+04 E0= -.14404149E+04  d E =-.243645E-33
```

There the difference is −1440.4149 − (−1441.6728) = 1.258 eV. The error bar is √(0.202² + 0.049² + 0.005²), which is rounded to 0.21 eV.

Against the pure elements, with E_F = 0, E_f = 1.460 + (0.074) − (−3.410) + (−1)(2.291) = 2.65 ± 0.21 eV. It becomes 2.65 − (−0.81) = 3.46 eV when Ta-rich and 2.65 − (−0.81) = 3.46 eV when Ta-poor.

##### Its transition levels

Its lowest states cross where E_F = (2.65 − (−1.57))/2 = 2.11 eV, from +1 to −1.

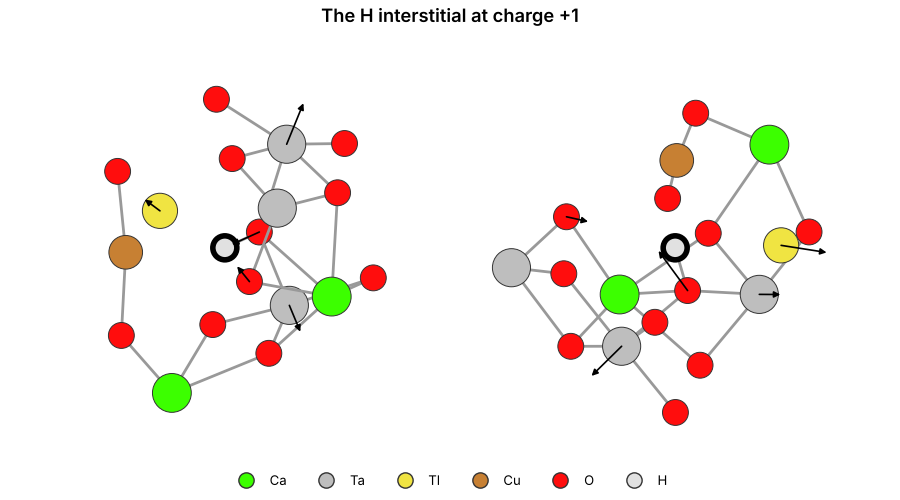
The relaxed atoms within 3.7 Å of the H interstitial at charge +1, in two views. The defect's own atom has a thick black ring. An arrow starts at an atom's new place and shows the move that brought it there, 6 times enlarged, where that is over 0.1 Å.

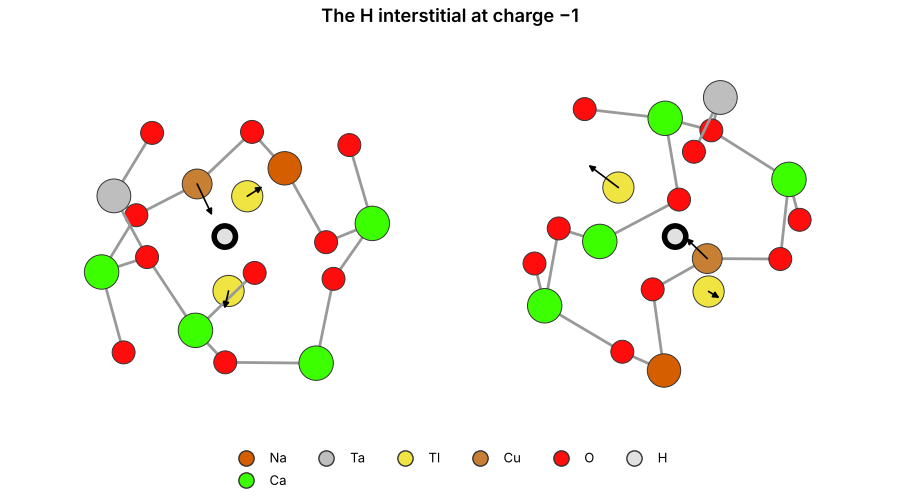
The relaxed atoms within 4.0 Å of the H interstitial at charge −1, in two views. The defect's own atom has a thick black ring. An arrow starts at an atom's new place and shows the move that brought it there, 2 times enlarged, where that is over 0.1 Å.

### All the dopants' energies

| Dopant | Charge | Ta-rich (eV) | Ta-poor (eV) | Error bar (eV) |
|---|---|---|---|---|
| Ba-on-K substitute | +1 | −2.02 | −1.91 | 0.04 |
| Zn-on-Cu substitute | +1 | −1.05 | −1.05 | 0.07 |
| La-on-Ca substitute | +1 | −0.89 | −0.83 | 0.05 |
| Ti-on-Ta substitute | +1 | −0.48 | −0.59 | 0.12 |
| Ti-on-Ta substitute | 0 | 0.22 | 0.11 | 0.02 |
| Ti-on-Ta substitute | −1 | 1.14 | 1.04 | 0.06 |
| W-on-Ta substitute | +1 | −1.94 | −2.04 | 0.05 |
| N-on-O substitute | +1 | 1.93 | 1.93 | 0.06 |
| N-on-O substitute | 0 | 2.72 | 2.72 | 0.01 |
| N-on-O substitute | −1 | 3.83 | 3.84 | 0.04 |
| H interstitial | +1 | −0.76 | −0.76 | 0.04 |
| H interstitial | 0 | 1.79 | 1.79 | 0.08 |
| H interstitial | −1 | 3.46 | 3.46 | 0.21 |

These are for a Fermi level at the valence band's top. A value that stays negative at the crystal's own Fermi level means that the dopant would alloy with it, or form a compound that wasn't counted.

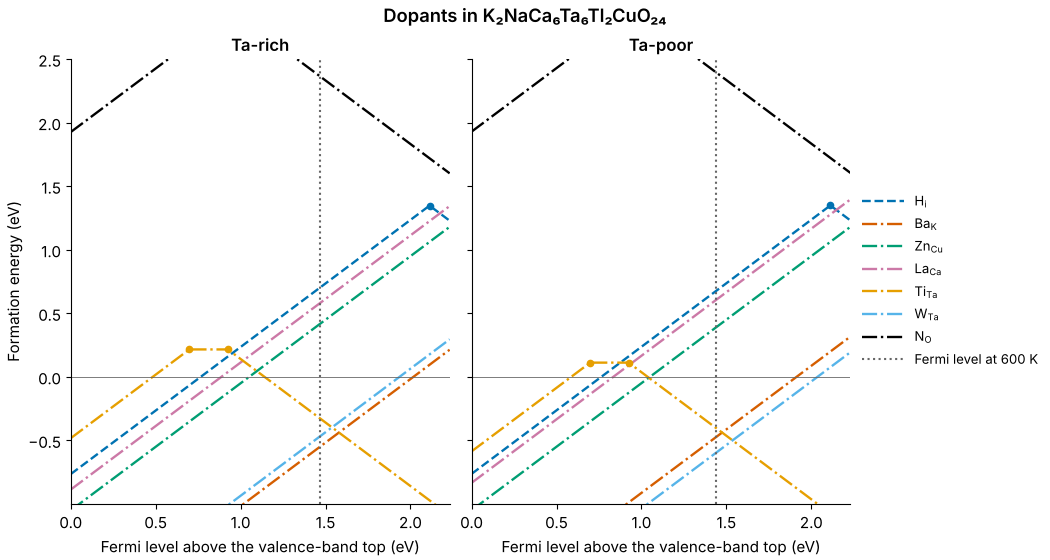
Each dopant's formation energy against the Fermi level, in the lowest of the charge states that gave an energy, under Ta-rich and Ta-poor conditions. A line's slope is the charge, and a dot is a transition level. Each dopant is as rich as its element and the binaries that were calculated allow, and its subscript is the site that it takes, or i between the sites. The dotted line is the Fermi level at which the undoped crystal is neutral at 600 K. Lines above 2.5 eV or below −1.0 eV are cut off.

| Dopant | Transition levels (eV above the valence band's top) |
|---|---|
| Ba-on-K substitute | +1 throughout, of the charges tried |
| Zn-on-Cu substitute | +1 throughout, of the charges tried |
| La-on-Ca substitute | +1 throughout, of the charges tried |
| Ti-on-Ta substitute | (+1/0) at 0.70 ± 0.11; (0/−1) at 0.92 ± 0.06; at +1 a hole is mainly on a host Cu |
| W-on-Ta substitute | +1 throughout, of the charges tried |
| N-on-O substitute | (+1/0) at 0.79 ± 0.06; (0/−1) at 1.11 ± 0.04; at +1 a hole is mainly on a host Cu |
| H interstitial | (+1/−1) at 2.11 ± 0.11 |

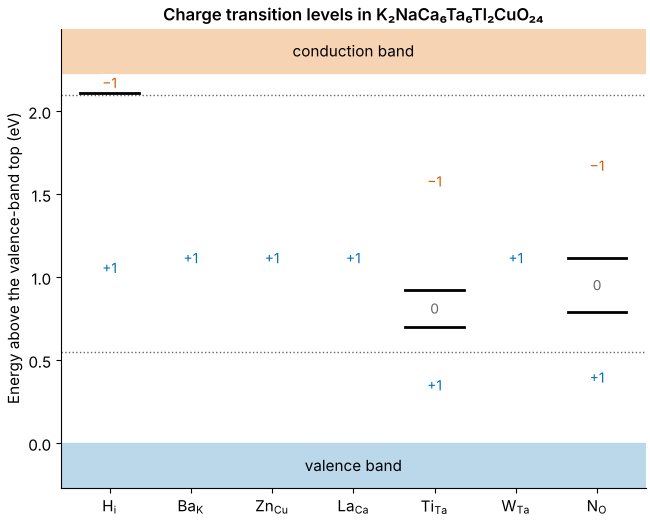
Each dopant's transition levels in the gap, as black bars, with the charge that it takes for a Fermi level between them. Only some charges were tried, so a level can be missing, most of all for a dear defect. One without a bar keeps one of those charges across the gap, and a range too narrow for a label has none. The band edges are HSE06's, and the dotted lines are those of r²SCAN+rVV10.

### What doping would give

For each dopant the neutrality of the crystal was solved again, with 1.0×10¹⁸ of its atoms per cm³ put in whether or not they would dissolve. The native defects reach equilibrium with them at 600 K, and all are then frozen and cooled to 300 K. Where native defects are cheap they take up a dopant's charge, and the carriers stay near the undoped crystal's, which has 9.8×10⁰ holes and 5.3×10² electrons per cm³ when Ta-rich and 1.4×10¹ holes and 3.7×10² electrons per cm³ when Ta-poor.

| Dopant | Condition | Fermi level at 600 K (eV) | Commonest native defect (cm⁻³) | Fermi level at 300 K (eV) | Free holes (cm⁻³) | Free electrons (cm⁻³) | Self-trapped carriers (cm⁻³) | The sought free carrier, middle 68% of 150 draws from the error bars |
|---|---|---|---|---|---|---|---|---|
| Ba-on-K substitute | Ta-rich | 1.47 | Na-on-Cu antisite, 1.8×10²¹ | 1.19 | 9.8×10⁰ | 5.3×10² | under 1 | electrons, 3.1×10² to 9.0×10³ |
| Ba-on-K substitute | Ta-poor | 1.44 | Na-on-Cu antisite, 1.8×10²¹ | 1.18 | 1.4×10¹ | 3.7×10² | under 1 | electrons, 1.9×10² to 6.5×10³ |
| Zn-on-Cu substitute | Ta-rich | 1.47 | Na-on-Cu antisite, 1.8×10²¹ | 1.19 | 9.8×10⁰ | 5.3×10² | under 1 | electrons, 3.1×10² to 9.0×10³ |
| Zn-on-Cu substitute | Ta-poor | 1.44 | Na-on-Cu antisite, 1.8×10²¹ | 1.18 | 1.4×10¹ | 3.7×10² | under 1 | electrons, 1.9×10² to 6.5×10³ |
| La-on-Ca substitute | Ta-rich | 1.47 | Na-on-Cu antisite, 1.8×10²¹ | 1.19 | 9.8×10⁰ | 5.3×10² | under 1 | electrons, 3.1×10² to 9.0×10³ |
| La-on-Ca substitute | Ta-poor | 1.44 | Na-on-Cu antisite, 1.8×10²¹ | 1.18 | 1.4×10¹ | 3.7×10² | under 1 | electrons, 1.9×10² to 6.5×10³ |
| Ti-on-Ta substitute | Ta-rich | 1.47 | Na-on-Cu antisite, 1.8×10²¹ | 1.19 | 9.8×10⁰ | 5.3×10² | under 1 | holes, under 1 to 1.1×10¹ |
| Ti-on-Ta substitute | Ta-poor | 1.44 | Na-on-Cu antisite, 1.8×10²¹ | 1.18 | 1.4×10¹ | 3.7×10² | under 1 | holes, under 1 to 1.8×10¹ |
| W-on-Ta substitute | Ta-rich | 1.47 | Na-on-Cu antisite, 1.8×10²¹ | 1.19 | 9.8×10⁰ | 5.3×10² | under 1 | electrons, 3.1×10² to 9.0×10³ |
| W-on-Ta substitute | Ta-poor | 1.44 | Na-on-Cu antisite, 1.8×10²¹ | 1.18 | 1.4×10¹ | 3.7×10² | under 1 | electrons, 1.9×10² to 6.5×10³ |
| N-on-O substitute | Ta-rich | 1.47 | Na-on-Cu antisite, 1.8×10²¹ | 1.22 | 3.5×10⁰ | 1.5×10³ | under 1 | holes, under 1 to 3.2×10⁰ |
| N-on-O substitute | Ta-poor | 1.44 | Na-on-Cu antisite, 1.8×10²¹ | 1.20 | 5.8×10⁰ | 9.0×10² | under 1 | holes, under 1 to 5.6×10⁰ |
| H interstitial | Ta-rich | 1.47 | Na-on-Cu antisite, 1.8×10²¹ | 1.19 | 9.8×10⁰ | 5.3×10² | under 1 | electrons, 4.7×10² to 1.4×10⁴ |
| H interstitial | Ta-poor | 1.44 | Na-on-Cu antisite, 1.8×10²¹ | 1.18 | 1.4×10¹ | 3.7×10² | under 1 | electrons, 2.8×10² to 8.5×10³ |

### Limits

Each dopant was tried on one site, from one start for each charge, or from two spin states for a second carrier on an anion or in a d shell, and all of hydrogen's charges started from its neutral structure. One that would rather sit elsewhere, or pair with a native defect, could compensate itself, and that wasn't tested. The error bars leave out the cell's size and the functional.

